# Simulated properties of BaSrHgPbO4, polymorph S6

The nominal charges in BaSrHgPbO4 are Ba +2, Sr +2, Hg +2, Pb +2 and O -2. A structure search gave the polymorphs and their orderings their names. “The learned potential” is the interatomic potential of that search. Our DFT code, like VASP, is a plane-wave DFT code. These logs supplement a report on the compound, whose other calculations supply the inputs that aren't derived here.

S6, an ordered state, as relaxed in r²SCAN+rVV10 with no U, in fractional coordinates:
P1; a 7.162, b 13.398, c 14.858, α 114.9, β 99.6, γ 92.2
Ba 0.473 0.236 0.457
Ba 0.020 0.265 0.543
Ba 0.974 0.734 0.456
Ba 0.523 0.764 0.544
Ba 0.472 0.236 0.956
Ba 0.022 0.262 0.040
Ba 0.977 0.734 0.955
Ba 0.226 0.987 0.194
Sr 0.728 0.492 0.700
Sr 0.765 0.005 0.298
Sr 0.231 0.992 0.699
Sr 0.267 0.507 0.299
Sr 0.733 0.491 0.198
Sr 0.766 0.007 0.799
Sr 0.522 0.759 0.044
Sr 0.266 0.509 0.801
Hg 0.706 0.483 0.448
Hg 0.771 0.009 0.045
Hg 0.216 0.976 0.941
Hg 0.290 0.516 0.552
Hg 0.704 0.486 0.949
Hg 0.788 0.016 0.551
Hg 0.204 0.984 0.451
Hg 0.294 0.518 0.052
Pb 0.473 0.240 0.214
Pb 0.035 0.262 0.284
Pb 0.961 0.733 0.709
Pb 0.532 0.764 0.790
Pb 0.464 0.236 0.711
Pb 0.032 0.264 0.788
Pb 0.969 0.736 0.211
Pb 0.537 0.759 0.283
O 0.339 0.345 0.345
O 0.723 0.110 0.479
O 0.168 0.160 0.151
O 0.768 0.389 0.520
O 0.968 0.374 0.221
O 0.135 0.083 0.383
O 0.538 0.128 0.279
O 0.356 0.420 0.623
O 0.840 0.844 0.843
O 0.227 0.611 0.480
O 0.655 0.653 0.655
O 0.270 0.886 0.518
O 0.467 0.874 0.723
O 0.640 0.579 0.377
O 0.026 0.623 0.775
O 0.857 0.919 0.622
O 0.338 0.345 0.844
O 0.722 0.111 0.980
O 0.158 0.155 0.655
O 0.769 0.387 0.016
O 0.965 0.375 0.723
O 0.140 0.078 0.877
O 0.529 0.125 0.777
O 0.358 0.420 0.121
O 0.840 0.843 0.343
O 0.238 0.617 0.984
O 0.665 0.654 0.149
O 0.290 0.876 0.005
O 0.478 0.868 0.216
O 0.638 0.588 0.884
O 0.029 0.624 0.276
O 0.827 0.906 0.109
Ba has 6 O at 2.52–2.94 Å; Sr has 6 O at 2.43–2.80 Å; Hg has 2 O at 1.99–2.01 Å; Pb has 3 O at 2.11–2.28 Å.
By those neighbours, the Ba polyhedra share corners and edges with one another and form chains; the Sr polyhedra share corners and edges with one another and form chains; no two Hg share an anion; the Pb polyhedra share edges with one another and form isolated groups. All the bonds between cations and anions together form a three-dimensional network.

A calculation below may use another cell or other axes, or relax the structure again.

## Charges and bonding of BaSrHgPbO4 in polymorph S6

It is one ordered structure, in space group P1.

Bader's analysis divides space at the surfaces across which the electron density has no gradient, so that each nucleus has a basin. The basins were found in the density of all electrons, rebuilt from the projector-augmented waves, with the weights of Yu and Trinkle in critic2. The smooth valence density was then added up in them, since a grid can't resolve the cusps at the nuclei.

The cell has 64 atoms, and these vectors in Å, which fix the axes x, y and z and all fractional coordinates: a₁ = (7.1618, -0.0226, 0.0153); a₂ = (-0.4680, 13.3901, -0.0079); a₃ = (-2.5165, -6.3501, 13.1950). The density is that of r²SCAN+rVV10 in VASP at 600 eV, on a 3×2×2 mesh of k-points, and is tabulated on a grid of 108×192×216 points.

```
       N       E                     dE             d eps       ncg     rms          rms(c)
DAV:   1    -0.152099298273E+04   -0.15210E+04   -0.26258E+01  9012   0.243E+01    0.260E+01
DAV:   2    -0.152012902638E+04    0.86396E+00   -0.37607E+00  8984   0.121E+01    0.156E+01
DAV:   3    -0.152018026912E+04   -0.51243E-01   -0.17790E+00 11068   0.476E+00    0.215E+00
DAV:   4    -0.152013597478E+04    0.44294E-01   -0.34048E-01 10384   0.333E+00    0.129E+00
DAV:   5    -0.152013867705E+04   -0.27023E-02   -0.43855E-02 10380   0.927E-01    0.307E-01
DAV:   6    -0.152013886120E+04   -0.18415E-03   -0.44246E-03 11288   0.271E-01    0.316E-01
DAV:   7    -0.152013890618E+04   -0.44973E-04   -0.60268E-04  9344   0.115E-01    0.117E-01
DAV:   8    -0.152013890906E+04   -0.28801E-05   -0.19628E-04  7912   0.766E-02    0.396E-02
DAV:   9    -0.152013891441E+04   -0.53555E-05   -0.28318E-05  4416   0.328E-02
   1 F= -.15201389E+04 E0= -.15201389E+04  d E =-.814633E-98
```

This is critic2's table, with the atoms in order of atomic number. Volumes are in bohr³, each of 0.14818 Å³. The last column has the valence electrons in each basin, and the columns cp, ncp and mult, which label the sites, aren't used. Nor are Pop and Lap, the sums of the whole density and its Laplacian, which the cusps spoil.

```
* Integrated atomic properties
# Integrable properties 1 to 4
# Id   cp   ncp   Name  Z   mult     Volume            Pop             Lap          electrons
  1    1    1      O    8   --   9.63415577E+01  9.23633951E+00  9.68161006E+00  7.27225144E+00
  2    2    2      O    8   --   1.10899674E+02  9.19155445E+00  7.55662584E+00  7.19323086E+00
  3    3    3      O    8   --   9.83557672E+01  9.26863406E+00  8.19389485E-01  7.27126064E+00
  4    4    4      O    8   --   1.09956907E+02  9.18414483E+00  1.00871309E+00  7.19541540E+00
  5    5    5      O    8   --   1.14118369E+02  9.31499305E+00  1.21329089E+00  7.33125883E+00
  6    6    6      O    8   --   1.04680075E+02  9.21715600E+00  6.11106864E-01  7.20653284E+00
  7    7    7      O    8   --   1.13868445E+02  9.31690840E+00 -1.22396856E+00  7.32815853E+00
  8    8    8      O    8   --   1.06865058E+02  9.17203642E+00 -3.49939676E+00  7.21472775E+00
  9    9    9      O    8   --   9.63143516E+01  9.29934055E+00  3.24592887E+00  7.27250119E+00
  10   10   10     O    8   --   1.10069242E+02  9.15321117E+00  3.63773719E+00  7.19579331E+00
  11   11   11     O    8   --   9.60429210E+01  9.24573890E+00  3.75366592E+00  7.27459362E+00
  12   12   12     O    8   --   1.10460529E+02  9.25449830E+00 -1.47029012E+00  7.19528656E+00
  13   13   13     O    8   --   1.13897458E+02  9.31963692E+00  1.62840427E-01  7.33527981E+00
  14   14   14     O    8   --   1.06933480E+02  9.25073511E+00 -2.49940271E+00  7.21291330E+00
  15   15   15     O    8   --   1.13222881E+02  9.30544979E+00 -3.87068313E-01  7.33362994E+00
  16   16   16     O    8   --   1.07024451E+02  9.17108884E+00 -1.17187068E+01  7.21252438E+00
  17   17   17     O    8   --   9.67868567E+01  9.24684802E+00  2.21326234E+00  7.27294902E+00
  18   18   18     O    8   --   1.09398304E+02  9.17987377E+00  2.60672365E+00  7.19214205E+00
  19   19   19     O    8   --   9.64217125E+01  9.25586216E+00  2.09451667E+00  7.27188283E+00
  20   20   20     O    8   --   1.10590114E+02  9.18485546E+00  1.82911545E+00  7.19656267E+00
  21   21   21     O    8   --   1.15215283E+02  9.35824850E+00  6.87385033E-02  7.33256776E+00
  22   22   22     O    8   --   1.06805254E+02  9.21963949E+00  2.69348363E-01  7.21332725E+00
  23   23   23     O    8   --   1.14613007E+02  9.38430520E+00 -2.02262761E-01  7.33335994E+00
  24   24   24     O    8   --   1.07008612E+02  9.17796890E+00 -4.35417816E+00  7.21131542E+00
  25   25   25     O    8   --   9.67803748E+01  9.26476484E+00  2.24622809E+00  7.27234456E+00
  26   26   26     O    8   --   1.11103713E+02  9.16997556E+00 -1.32773142E-01  7.20391127E+00
  27   27   27     O    8   --   9.66968897E+01  9.26092187E+00  4.36374224E+00  7.27604740E+00
  28   28   28     O    8   --   1.10605277E+02  9.21248506E+00  3.20940422E-02  7.19301866E+00
  29   29   29     O    8   --   1.11957962E+02  9.30155800E+00 -9.77026008E-01  7.33535297E+00
  30   30   30     O    8   --   1.08631791E+02  9.33980278E+00 -8.21564687E-01  7.21893272E+00
  31   31   31     O    8   --   1.14308822E+02  9.35181609E+00  4.80570568E-01  7.33433388E+00
  32   32   32     O    8   --   1.07262541E+02  9.18429295E+00  9.42225272E-01  7.21269242E+00
  33   33   33     Sr   38  --   1.17898134E+02  3.48338262E+01 -1.27919772E+00  8.40632351E+00
  34   34   34     Sr   38  --   1.18523635E+02  3.48549878E+01 -1.27629823E+00  8.40358190E+00
  35   35   35     Sr   38  --   1.17360562E+02  3.54349692E+01 -1.90069210E+00  8.40615119E+00
  36   36   36     Sr   38  --   1.17553036E+02  3.48776459E+01 -1.78956945E+00  8.40469753E+00
  37   37   37     Sr   38  --   1.17502484E+02  3.49125207E+01 -2.09831453E+00  8.40660229E+00
  38   38   38     Sr   38  --   1.17707932E+02  3.48729395E+01 -2.83528486E-02  8.40497685E+00
  39   39   39     Sr   38  --   1.18032171E+02  3.48312873E+01 -2.27481536E+00  8.40517631E+00
  40   40   40     Sr   38  --   1.18089933E+02  3.54374688E+01 -2.33894609E+00  8.40412306E+00
  41   41   41     Ba   56  --   1.63806351E+02  5.27746039E+01 -1.02598811E+01  8.46316269E+00
  42   42   42     Ba   56  --   1.64269664E+02  5.31129399E+01 -3.00666583E+00  8.45916873E+00
  43   43   43     Ba   56  --   1.63625782E+02  5.29885809E+01  9.73785251E+00  8.46365521E+00
  44   44   44     Ba   56  --   1.64477441E+02  5.19458150E+01 -1.05932454E+01  8.46251251E+00
  45   45   45     Ba   56  --   1.63454515E+02  5.31156728E+01  9.08047574E+00  8.46291147E+00
  46   46   46     Ba   56  --   1.64107410E+02  5.21110478E+01 -8.93447107E-01  8.46031667E+00
  47   47   47     Ba   56  --   1.63786929E+02  5.27872057E+01  1.95371944E+00  8.46487422E+00
  48   48   48     Ba   56  --   1.63605073E+02  5.22880262E+01  1.03157926E+00  8.46335392E+00
  49   49   49     Hg   80  --   1.71332866E+02  8.09060779E+01  9.86820268E-02  1.92188180E+01
  50   50   50     Hg   80  --   1.73638829E+02  7.62359476E+01 -2.55247832E+00  1.92198495E+01
  51   51   51     Hg   80  --   1.71557973E+02  7.37960611E+01 -5.99108800E-01  1.92221548E+01
  52   52   52     Hg   80  --   1.71806915E+02  8.18004551E+01  7.46469566E-01  1.92161303E+01
  53   53   53     Hg   80  --   1.71682614E+02  7.97874902E+01 -3.12435425E-01  1.92203283E+01
  54   54   54     Hg   80  --   1.72732834E+02  1.13922786E+02  7.28183108E+00  1.92211952E+01
  55   55   55     Hg   80  --   1.72345180E+02  7.76451284E+01 -3.94003804E+00  1.92183027E+01
  56   56   56     Hg   80  --   1.71634613E+02  7.48747546E+01 -1.88095277E+00  1.92224912E+01
  57   57   57     Pb   82  --   1.84719450E+02  1.06279460E+02 -6.87345865E-01  1.48947980E+01
  58   58   58     Pb   82  --   1.87765814E+02  7.67980654E+01  1.79937892E+00  1.49017494E+01
  59   59   59     Pb   82  --   1.85179386E+02  7.99289024E+01 -8.44534121E+00  1.48993862E+01
  60   60   60     Pb   82  --   1.83790805E+02  7.54442753E+01 -7.77145402E-01  1.48866705E+01
  61   61   61     Pb   82  --   1.86064889E+02  7.62312114E+01  1.43483887E+00  1.48994919E+01
  62   62   62     Pb   82  --   1.86399347E+02  7.42098175E+01 -2.09845105E+00  1.49018526E+01
  63   63   63     Pb   82  --   1.84343117E+02  7.48589619E+01 -5.10217138E+00  1.48990784E+01
  64   64   64     Pb   82  --   1.87456753E+02  8.17382839E+01  9.41923093E+00  1.49000162E+01
------------------------------------------------------------------------------------------------
  Sum                            8.53949012E+03  2.30163190E+03 -8.01847477E-12  6.40000000E+02
```

critic2 took 16.6 s, reading the grids included, with 16 threads (AMD EPYC).

The basins hold 640.000 of the cell's 640 valence electrons, and fill 1265.42 of its 1265.42 Å³. An atom's charge is the valence count that the calculation gives it, less the electrons N in its basin. Its radius is that of a sphere of the basin's volume.

| Site | Atoms | Fractional position | Valence | N | Charge (e) | Volume (Å³) | Radius (Å) |
| --- | --- | --- | --- | --- | --- | --- | --- |
| Ba1 | 1 | 0.473 0.236 0.457 | 10 | 8.463 | +1.537 | 24.27 | 1.80 |
| Ba2 | 1 | 0.020 0.265 0.543 | 10 | 8.459 | +1.541 | 24.34 | 1.80 |
| Ba3 | 1 | 0.974 0.734 0.456 | 10 | 8.464 | +1.536 | 24.25 | 1.80 |
| Ba4 | 1 | 0.523 0.764 0.544 | 10 | 8.463 | +1.537 | 24.37 | 1.80 |
| Ba5 | 1 | 0.472 0.236 0.956 | 10 | 8.463 | +1.537 | 24.22 | 1.79 |
| Ba6 | 1 | 0.022 0.262 0.040 | 10 | 8.460 | +1.540 | 24.32 | 1.80 |
| Ba7 | 1 | 0.977 0.734 0.955 | 10 | 8.465 | +1.535 | 24.27 | 1.80 |
| Ba8 | 1 | 0.226 0.987 0.194 | 10 | 8.463 | +1.537 | 24.24 | 1.80 |
| Sr1 | 1 | 0.728 0.492 0.700 | 10 | 8.406 | +1.594 | 17.47 | 1.61 |
| Sr2 | 1 | 0.765 0.005 0.298 | 10 | 8.404 | +1.596 | 17.56 | 1.61 |
| Sr3 | 1 | 0.231 0.992 0.699 | 10 | 8.406 | +1.594 | 17.39 | 1.61 |
| Sr4 | 1 | 0.267 0.507 0.299 | 10 | 8.405 | +1.595 | 17.42 | 1.61 |
| Sr5 | 1 | 0.733 0.491 0.198 | 10 | 8.407 | +1.593 | 17.41 | 1.61 |
| Sr6 | 1 | 0.766 0.007 0.799 | 10 | 8.405 | +1.595 | 17.44 | 1.61 |
| Sr7 | 1 | 0.522 0.759 0.044 | 10 | 8.405 | +1.595 | 17.49 | 1.61 |
| Sr8 | 1 | 0.266 0.509 0.801 | 10 | 8.404 | +1.596 | 17.50 | 1.61 |
| Hg1 | 1 | 0.706 0.483 0.448 | 20 | 19.219 | +0.781 | 25.39 | 1.82 |
| Hg2 | 1 | 0.771 0.009 0.045 | 20 | 19.220 | +0.780 | 25.73 | 1.83 |
| Hg3 | 1 | 0.216 0.977 0.941 | 20 | 19.222 | +0.778 | 25.42 | 1.82 |
| Hg4 | 1 | 0.290 0.516 0.552 | 20 | 19.216 | +0.784 | 25.46 | 1.82 |
| Hg5 | 1 | 0.704 0.486 0.949 | 20 | 19.220 | +0.780 | 25.44 | 1.82 |
| Hg6 | 1 | 0.788 0.016 0.551 | 20 | 19.221 | +0.779 | 25.60 | 1.83 |
| Hg7 | 1 | 0.204 0.984 0.451 | 20 | 19.218 | +0.782 | 25.54 | 1.83 |
| Hg8 | 1 | 0.294 0.518 0.052 | 20 | 19.223 | +0.777 | 25.43 | 1.82 |
| Pb1 | 1 | 0.473 0.240 0.214 | 16 | 14.895 | +1.105 | 27.37 | 1.87 |
| Pb2 | 1 | 0.035 0.262 0.284 | 16 | 14.902 | +1.098 | 27.82 | 1.88 |
| Pb3 | 1 | 0.961 0.733 0.709 | 16 | 14.899 | +1.101 | 27.44 | 1.87 |
| Pb4 | 1 | 0.532 0.764 0.790 | 16 | 14.887 | +1.113 | 27.24 | 1.87 |
| Pb5 | 1 | 0.464 0.236 0.711 | 16 | 14.899 | +1.101 | 27.57 | 1.87 |
| Pb6 | 1 | 0.032 0.264 0.788 | 16 | 14.902 | +1.098 | 27.62 | 1.88 |
| Pb7 | 1 | 0.969 0.736 0.211 | 16 | 14.899 | +1.101 | 27.32 | 1.87 |
| Pb8 | 1 | 0.537 0.759 0.283 | 16 | 14.900 | +1.100 | 27.78 | 1.88 |
| O1 | 1 | 0.339 0.345 0.345 | 6 | 7.272 | -1.272 | 14.28 | 1.50 |
| O2 | 1 | 0.723 0.110 0.479 | 6 | 7.193 | -1.193 | 16.43 | 1.58 |
| O3 | 1 | 0.168 0.160 0.151 | 6 | 7.271 | -1.271 | 14.57 | 1.52 |
| O4 | 1 | 0.768 0.389 0.520 | 6 | 7.195 | -1.195 | 16.29 | 1.57 |
| O5 | 1 | 0.968 0.374 0.221 | 6 | 7.331 | -1.331 | 16.91 | 1.59 |
| O6 | 1 | 0.135 0.083 0.384 | 6 | 7.207 | -1.207 | 15.51 | 1.55 |
| O7 | 1 | 0.538 0.128 0.279 | 6 | 7.328 | -1.328 | 16.87 | 1.59 |
| O8 | 1 | 0.356 0.420 0.623 | 6 | 7.215 | -1.215 | 15.84 | 1.56 |
| O9 | 1 | 0.840 0.844 0.843 | 6 | 7.272 | -1.272 | 14.27 | 1.50 |
| O10 | 1 | 0.227 0.611 0.480 | 6 | 7.196 | -1.196 | 16.31 | 1.57 |
| O11 | 1 | 0.655 0.653 0.655 | 6 | 7.275 | -1.275 | 14.23 | 1.50 |
| O12 | 1 | 0.270 0.886 0.518 | 6 | 7.195 | -1.195 | 16.37 | 1.58 |
| O13 | 1 | 0.467 0.874 0.723 | 6 | 7.335 | -1.335 | 16.88 | 1.59 |
| O14 | 1 | 0.640 0.579 0.377 | 6 | 7.213 | -1.213 | 15.85 | 1.56 |
| O15 | 1 | 0.026 0.623 0.775 | 6 | 7.334 | -1.334 | 16.78 | 1.59 |
| O16 | 1 | 0.857 0.919 0.622 | 6 | 7.213 | -1.213 | 15.86 | 1.56 |
| O17 | 1 | 0.338 0.345 0.844 | 6 | 7.273 | -1.273 | 14.34 | 1.51 |
| O18 | 1 | 0.722 0.111 0.980 | 6 | 7.192 | -1.192 | 16.21 | 1.57 |
| O19 | 1 | 0.158 0.155 0.655 | 6 | 7.272 | -1.272 | 14.29 | 1.51 |
| O20 | 1 | 0.769 0.387 0.016 | 6 | 7.197 | -1.197 | 16.39 | 1.58 |
| O21 | 1 | 0.965 0.375 0.723 | 6 | 7.333 | -1.333 | 17.07 | 1.60 |
| O22 | 1 | 0.140 0.078 0.877 | 6 | 7.213 | -1.213 | 15.83 | 1.56 |
| O23 | 1 | 0.529 0.125 0.777 | 6 | 7.333 | -1.333 | 16.98 | 1.59 |
| O24 | 1 | 0.358 0.420 0.121 | 6 | 7.211 | -1.211 | 15.86 | 1.56 |
| O25 | 1 | 0.840 0.843 0.343 | 6 | 7.272 | -1.272 | 14.34 | 1.51 |
| O26 | 1 | 0.238 0.617 0.984 | 6 | 7.204 | -1.204 | 16.46 | 1.58 |
| O27 | 1 | 0.665 0.654 0.149 | 6 | 7.276 | -1.276 | 14.33 | 1.51 |
| O28 | 1 | 0.290 0.876 0.005 | 6 | 7.193 | -1.193 | 16.39 | 1.58 |
| O29 | 1 | 0.478 0.868 0.216 | 6 | 7.335 | -1.335 | 16.59 | 1.58 |
| O30 | 1 | 0.638 0.588 0.884 | 6 | 7.219 | -1.219 | 16.10 | 1.57 |
| O31 | 1 | 0.029 0.624 0.276 | 6 | 7.334 | -1.334 | 16.94 | 1.59 |
| O32 | 1 | 0.827 0.906 0.109 | 6 | 7.213 | -1.213 | 15.89 | 1.56 |

For an error bar the charges were found again in r²SCAN with lighter settings: 500 eV, a 2×1×1 mesh, a grid of 90×160×180 points and no rVV10.

```
* Integrated atomic properties
# Integrable properties 1 to 4
# Id   cp   ncp   Name  Z   mult     Volume            Pop             Lap          electrons
  1    1    1      O    8   --   9.63458178E+01  9.23886687E+00  3.37607265E+00  7.27363759E+00
  2    2    2      O    8   --   1.10794011E+02  9.16580608E+00 -5.95943923E-01  7.19343929E+00
  3    3    3      O    8   --   9.83991423E+01  9.24081797E+00  4.79063922E-01  7.27305550E+00
  4    4    4      O    8   --   1.09838326E+02  9.17160275E+00 -5.02787493E-02  7.19564869E+00
  5    5    5      O    8   --   1.13999677E+02  9.37301364E+00 -3.61970696E+00  7.33201666E+00
  6    6    6      O    8   --   1.04666835E+02  9.24193602E+00 -6.94934957E+00  7.20699693E+00
  7    7    7      O    8   --   1.13749772E+02  9.25413352E+00 -7.74826598E-01  7.32905231E+00
  8    8    8      O    8   --   1.06845606E+02  9.44701078E+00  2.89299481E+00  7.21524526E+00
  9    9    9      O    8   --   9.63219673E+01  9.24430089E+00  1.65965656E+01  7.27393345E+00
  10   10   10     O    8   --   1.09961583E+02  9.12389875E+00  2.88861481E-01  7.19619301E+00
  11   11   11     O    8   --   9.60353771E+01  9.28266322E+00  3.17102276E+00  7.27572965E+00
  12   12   12     O    8   --   1.10331820E+02  9.14270907E+00 -6.22464738E-01  7.19545107E+00
  13   13   13     O    8   --   1.13784772E+02  9.45656752E+00  3.89114125E+00  7.33624219E+00
  14   14   14     O    8   --   1.06911498E+02  9.17557015E+00 -3.27523258E-01  7.21342888E+00
  15   15   15     O    8   --   1.13100954E+02  9.27056247E+00  1.22655649E+00  7.33440883E+00
  16   16   16     O    8   --   1.07005201E+02  9.35637142E+00 -1.88347373E+00  7.21315738E+00
  17   17   17     O    8   --   9.67920134E+01  9.22784619E+00  2.21560873E+00  7.27434954E+00
  18   18   18     O    8   --   1.09298142E+02  9.18205688E+00  6.35421813E-01  7.19244952E+00
  19   19   19     O    8   --   9.64178346E+01  9.30304772E+00  8.61148856E+00  7.27312533E+00
  20   20   20     O    8   --   1.10476957E+02  9.36220052E+00 -9.17335257E-01  7.19689242E+00
  21   21   21     O    8   --   1.15078770E+02  9.47805660E+00  3.98251647E+00  7.33325172E+00
  22   22   22     O    8   --   1.06785297E+02  9.13597852E+00  5.75436140E+00  7.21383671E+00
  23   23   23     O    8   --   1.14490542E+02  9.34787966E+00  2.31057858E+00  7.33409721E+00
  24   24   24     O    8   --   1.06989109E+02  9.20320281E+00  1.05809277E+00  7.21182823E+00
  25   25   25     O    8   --   9.67824922E+01  9.25838116E+00  1.51297855E+00  7.27359216E+00
  26   26   26     O    8   --   1.11000661E+02  9.14983909E+00  5.27959270E-02  7.20424600E+00
  27   27   27     O    8   --   9.66871995E+01  9.34577472E+00 -1.84588134E+00  7.27732569E+00
  28   28   28     O    8   --   1.10579414E+02  9.38894481E+00  9.87283944E-02  7.19365957E+00
  29   29   29     O    8   --   1.11832950E+02  9.53763824E+00  2.35780025E-01  7.33615387E+00
  30   30   30     O    8   --   1.08600975E+02  9.24680105E+00  2.03340756E+00  7.21941326E+00
  31   31   31     O    8   --   1.14182760E+02  9.33343787E+00  2.83325051E+00  7.33503820E+00
  32   32   32     O    8   --   1.07244000E+02  9.15248660E+00 -1.43877122E+00  7.21316845E+00
  33   33   33     Sr   38  --   1.18021374E+02  3.47872830E+01 -9.32207991E-01  8.40622348E+00
  34   34   34     Sr   38  --   1.18659870E+02  3.69402899E+01  8.89372737E-01  8.40357306E+00
  35   35   35     Sr   38  --   1.17489123E+02  3.60749355E+01 -2.24102684E+00  8.40609801E+00
  36   36   36     Sr   38  --   1.17689769E+02  3.86532713E+01 -6.99379685E+00  8.40476225E+00
  37   37   37     Sr   38  --   1.17644385E+02  3.52282026E+01  1.73566474E+00  8.40669086E+00
  38   38   38     Sr   38  --   1.17836410E+02  5.24241586E+01 -1.81166552E+01  8.40497544E+00
  39   39   39     Sr   38  --   1.18171998E+02  3.49862078E+01 -1.82144282E+00  8.40512409E+00
  40   40   40     Sr   38  --   1.18240733E+02  3.54211905E+01 -3.31431076E+00  8.40417822E+00
  41   41   41     Ba   56  --   1.63922534E+02  5.11300453E+01  4.72918746E+00  8.46280964E+00
  42   42   42     Ba   56  --   1.64405805E+02  5.19586474E+01  2.02249468E+01  8.45891621E+00
  43   43   43     Ba   56  --   1.63749214E+02  5.10533170E+01 -6.33123659E+00  8.46329602E+00
  44   44   44     Ba   56  --   1.64605366E+02  5.56096832E+01  7.54832801E+00  8.46215854E+00
  45   45   45     Ba   56  --   1.63569659E+02  5.16812426E+01  5.94771549E-01  8.46254923E+00
  46   46   46     Ba   56  --   1.64225449E+02  5.85452637E+01 -2.06498410E+01  8.45989817E+00
  47   47   47     Ba   56  --   1.63896093E+02  5.27205000E+01  2.20749536E+00  8.46453365E+00
  48   48   48     Ba   56  --   1.63759165E+02  5.49529440E+01 -6.70943978E+00  8.46313682E+00
  49   49   49     Hg   80  --   1.71415513E+02  7.18549183E+01  2.16070353E+00  1.92181702E+01
  50   50   50     Hg   80  --   1.73667737E+02  7.26688610E+01  7.27315565E-01  1.92187456E+01
  51   51   51     Hg   80  --   1.71557556E+02  7.28931448E+01 -4.47419640E-01  1.92209995E+01
  52   52   52     Hg   80  --   1.71892328E+02  7.29291887E+01  3.38726393E-01  1.92154932E+01
  53   53   53     Hg   80  --   1.71766023E+02  7.64459428E+01  3.30023444E+00  1.92197346E+01
  54   54   54     Hg   80  --   1.72803109E+02  7.45557183E+01  3.95330558E+00  1.92204559E+01
  55   55   55     Hg   80  --   1.72412841E+02  7.26927714E+01  9.91427623E-01  1.92176645E+01
  56   56   56     Hg   80  --   1.71707320E+02  7.29652589E+01 -7.46656718E-01  1.92218208E+01
  57   57   57     Pb   82  --   1.84626181E+02  7.37553416E+01 -1.73087520E+00  1.48927192E+01
  58   58   58     Pb   82  --   1.87669149E+02  1.00054695E+02 -1.61585088E+01  1.48997819E+01
  59   59   59     Pb   82  --   1.85113227E+02  7.36095575E+01  2.73323945E+00  1.48977210E+01
  60   60   60     Pb   82  --   1.83704443E+02  8.89118585E+01 -3.30443902E+00  1.48847010E+01
  61   61   61     Pb   82  --   1.85980052E+02  8.37615239E+01 -5.22109576E+00  1.48977165E+01
  62   62   62     Pb   82  --   1.86324657E+02  8.42196424E+01  1.66554306E+01  1.48999727E+01
  63   63   63     Pb   82  --   1.84211408E+02  7.96037735E+01 -4.26231377E+00  1.48969860E+01
  64   64   64     Pb   82  --   1.87420152E+02  7.43715161E+01 -1.40406160E+01  1.48983287E+01
------------------------------------------------------------------------------------------------
  Sum                            8.53949012E+03  2.27430030E+03 -2.74109624E-11  6.40000000E+02
```

critic2 took 8.5 s, reading the grids included, with 16 threads (AMD EPYC).

Then they were found with those settings in the hybrid HSE06.

```
       N       E                     dE             d eps       ncg     rms          rms(c)
DAV:   1    -0.460140664660E+03   -0.46014E+03   -0.27628E+01  2120   0.462E+01    0.110E+01
DAV:   2    -0.460135998842E+03    0.46658E-02   -0.22564E+00  2432   0.740E+00    0.148E+01
DAV:   3    -0.459945410219E+03    0.19059E+00   -0.35020E-01  2168   0.458E+00    0.140E+01
DAV:   4    -0.459874767806E+03    0.70642E-01   -0.14067E-01  2120   0.258E+00    0.116E+01
DAV:   5    -0.459849034255E+03    0.25734E-01   -0.40771E-02  1424   0.145E+00    0.893E+00
DAV:   6    -0.459839561716E+03    0.94725E-02   -0.19357E-02  1560   0.853E-01    0.706E+00
DAV:   7    -0.459836088884E+03    0.34728E-02   -0.66802E-03  1216   0.547E-01    0.539E+00
DAV:   8    -0.459834692120E+03    0.13968E-02   -0.35737E-03  1088   0.377E-01    0.414E+00
DAV:   9    -0.459834080485E+03    0.61163E-03   -0.15396E-03   864   0.290E-01    0.314E+00
DAV:  10    -0.459833808891E+03    0.27159E-03   -0.11312E-03   848   0.223E-01    0.238E+00
DAV:  11    -0.459833738645E+03    0.70246E-04   -0.10791E-03   840   0.185E-01    0.181E+00
DAV:  12    -0.459833753817E+03   -0.15172E-04   -0.83976E-04   824   0.177E-01    0.137E+00
DAV:  13    -0.459833784679E+03   -0.30862E-04   -0.61697E-04   800   0.157E-01    0.105E+00
DAV:  14    -0.459833833736E+03   -0.49057E-04   -0.55067E-04   800   0.131E-01
   1 F= -.45983383E+03 E0= -.45983383E+03  d E =-.269066E-18
```

```
* Integrated atomic properties
# Integrable properties 1 to 4
# Id   cp   ncp   Name  Z   mult     Volume            Pop             Lap          electrons
  1    1    1      O    8   --   9.76874499E+01  9.26894024E+00  3.65517168E+00  7.30331699E+00
  2    2    2      O    8   --   1.11661731E+02  9.18895714E+00 -6.19624969E-01  7.21653608E+00
  3    3    3      O    8   --   9.98833115E+01  9.27210690E+00  1.19700232E+00  7.30398113E+00
  4    4    4      O    8   --   1.10691550E+02  9.19449995E+00 -5.61118264E-02  7.21834347E+00
  5    5    5      O    8   --   1.14951621E+02  9.39713538E+00 -3.40942060E+00  7.35541872E+00
  6    6    6      O    8   --   1.05575544E+02  9.26491253E+00 -4.54789240E+00  7.22979892E+00
  7    7    7      O    8   --   1.14798157E+02  9.28002610E+00 -7.55900813E-01  7.35426973E+00
  8    8    8      O    8   --   1.07676319E+02  9.46858493E+00  1.74103774E+00  7.23673555E+00
  9    9    9      O    8   --   9.76657266E+01  9.27454227E+00  1.64530491E+01  7.30370979E+00
  10   10   10     O    8   --   1.10808366E+02  9.14704181E+00  3.41526189E-01  7.21901634E+00
  11   11   11     O    8   --   9.73755570E+01  9.31301805E+00  3.34661675E+00  7.30567343E+00
  12   12   12     O    8   --   1.11194362E+02  9.16562905E+00 -8.58923486E-01  7.21820040E+00
  13   13   13     O    8   --   1.14759762E+02  9.48147405E+00  2.73534048E+00  7.36038528E+00
  14   14   14     O    8   --   1.07747753E+02  9.19741055E+00 -6.11517868E-01  7.23499762E+00
  15   15   15     O    8   --   1.14044376E+02  9.29457117E+00  1.20239390E+00  7.35761271E+00
  16   16   16     O    8   --   1.07834053E+02  9.37791176E+00 -1.96534302E+00  7.23444205E+00
  17   17   17     O    8   --   9.81475614E+01  9.25803079E+00  2.43814389E+00  7.30411405E+00
  18   18   18     O    8   --   1.10146627E+02  9.20509328E+00  3.66245923E-01  7.21530361E+00
  19   19   19     O    8   --   9.77639098E+01  9.33314614E+00  8.54309337E+00  7.30289283E+00
  20   20   20     O    8   --   1.11339366E+02  9.38524397E+00 -1.14011778E+00  7.21979210E+00
  21   21   21     O    8   --   1.16066787E+02  9.50235175E+00  3.49370657E+00  7.35686752E+00
  22   22   22     O    8   --   1.07609220E+02  9.15785444E+00  4.57292006E+00  7.23539243E+00
  23   23   23     O    8   --   1.15457937E+02  9.37211981E+00  1.35931583E+00  7.35760796E+00
  24   24   24     O    8   --   1.07822759E+02  9.22479695E+00  1.09179478E+00  7.23319082E+00
  25   25   25     O    8   --   9.81357845E+01  9.28829131E+00  1.82095387E+00  7.30319110E+00
  26   26   26     O    8   --   1.11726732E+02  9.17092296E+00 -2.36979073E-01  7.22504037E+00
  27   27   27     O    8   --   9.79398820E+01  9.37449519E+00 -1.72198691E+00  7.30552815E+00
  28   28   28     O    8   --   1.11498285E+02  9.41301069E+00  1.64710013E-01  7.21760661E+00
  29   29   29     O    8   --   1.12729077E+02  9.56063013E+00 -1.30305918E-01  7.35846967E+00
  30   30   30     O    8   --   1.09406295E+02  9.26807344E+00  7.46211941E-01  7.24041234E+00
  31   31   31     O    8   --   1.15109850E+02  9.35703759E+00  2.28250339E+00  7.35784213E+00
  32   32   32     O    8   --   1.08079319E+02  9.17406830E+00 -1.16445897E+00  7.23455723E+00
  33   33   33     Sr   38  --   1.17724460E+02  3.47785728E+01 -9.06676689E-01  8.39739681E+00
  34   34   34     Sr   38  --   1.18353433E+02  3.69314825E+01  7.94539608E-01  8.39466244E+00
  35   35   35     Sr   38  --   1.17186256E+02  3.60662937E+01 -2.18037351E+00  8.39732557E+00
  36   36   36     Sr   38  --   1.17380066E+02  3.86446045E+01 -6.89711954E+00  8.39596432E+00
  37   37   37     Sr   38  --   1.17338327E+02  3.52195222E+01  1.73344068E+00  8.39788419E+00
  38   38   38     Sr   38  --   1.17533184E+02  5.24154727E+01 -1.78267650E+01  8.39619675E+00
  39   39   39     Sr   38  --   1.17873989E+02  3.49771523E+01 -3.46801152E+00  8.39602122E+00
  40   40   40     Sr   38  --   1.17935219E+02  3.54124940E+01 -3.22536007E+00  8.39535812E+00
  41   41   41     Ba   56  --   1.63142160E+02  5.11139488E+01  3.94624358E+00  8.44671761E+00
  42   42   42     Ba   56  --   1.63623273E+02  5.19424279E+01  2.16689733E+01  8.44277925E+00
  43   43   43     Ba   56  --   1.62965640E+02  5.10373389E+01 -6.57279210E+00  8.44727898E+00
  44   44   44     Ba   56  --   1.63823262E+02  5.55934726E+01  7.98109729E+00  8.44591016E+00
  45   45   45     Ba   56  --   1.62798877E+02  5.16650106E+01  8.51453476E-01  8.44632743E+00
  46   46   46     Ba   56  --   1.63435710E+02  5.85293893E+01 -2.34122160E+01  8.44390505E+00
  47   47   47     Ba   56  --   1.63115334E+02  5.27041999E+01  2.14113011E+00  8.44829324E+00
  48   48   48     Ba   56  --   1.62963156E+02  5.49372696E+01 -6.25802127E+00  8.44742579E+00
  49   49   49     Hg   80  --   1.69945539E+02  7.18187556E+01  2.12943871E+00  1.91829452E+01
  50   50   50     Hg   80  --   1.72149118E+02  7.26319252E+01  1.12473559E+00  1.91827896E+01
  51   51   51     Hg   80  --   1.70032772E+02  7.28562041E+01 -5.21252655E-01  1.91849039E+01
  52   52   52     Hg   80  --   1.70389020E+02  7.28929456E+01  2.75371316E-01  1.91800343E+01
  53   53   53     Hg   80  --   1.70276498E+02  7.64097722E+01  3.36347603E+00  1.91843260E+01
  54   54   54     Hg   80  --   1.71309909E+02  7.45194787E+01  4.00407758E+00  1.91851415E+01
  55   55   55     Hg   80  --   1.70919974E+02  7.26565784E+01  1.49232359E+00  1.91823787E+01
  56   56   56     Hg   80  --   1.70269607E+02  7.29295467E+01 -4.28208687E-01  1.91870337E+01
  57   57   57     Pb   82  --   1.83177741E+02  7.37176654E+01 -1.99778029E+00  1.48554846E+01
  58   58   58     Pb   82  --   1.86262435E+02  1.00015597E+02 -2.03275421E+01  1.48627466E+01
  59   59   59     Pb   82  --   1.83720005E+02  7.35721087E+01  3.03434841E+00  1.48606592E+01
  60   60   60     Pb   82  --   1.82212004E+02  8.88723518E+01  3.06964801E-01  1.48466680E+01
  61   61   61     Pb   82  --   1.84565800E+02  8.37232256E+01 -3.07180811E+00  1.48605571E+01
  62   62   62     Pb   82  --   1.84880931E+02  8.41811363E+01  2.02130019E+01  1.48626479E+01
  63   63   63     Pb   82  --   1.82828681E+02  7.95664462E+01 -4.06005096E+00  1.48605387E+01
  64   64   64     Pb   82  --   1.86022708E+02  7.43341128E+01 -1.42397915E+01  1.48614505E+01
------------------------------------------------------------------------------------------------
  Sum                            8.53949012E+03  2.27429843E+03  9.28501720E-12  6.40000000E+02
```

The error bar is the root of the sum of the squares of the two changes in each element's mean. It covers the settings and the choice between these two functionals, and not the choice of how to divide space.

| Element | First run (e) | Lighter settings (e) | HSE06 (e) | ± |
| --- | --- | --- | --- | --- |
| Ba | +1.537 | +1.538 | +1.554 | 0.016 |
| Sr | +1.595 | +1.595 | +1.604 | 0.009 |
| Hg | +0.780 | +0.781 | +0.816 | 0.035 |
| Pb | +1.102 | +1.104 | +1.141 | 0.037 |
| O | -1.254 | -1.254 | -1.279 | 0.024 |

Hirshfeld's rule divides space otherwise. It shares the density at each point among the atoms in proportion to their free, neutral densities, and usually gives smaller charges. Here it was applied to the smooth valence density of the first run.

```
* Integrated atomic properties
# Integrable properties 1 to 4
# Id   cp   ncp   Name  Z   mult     Volume            Pop             Lap          electrons
  1    1    1      O    8   --   5.95107798E+01  8.37051712E+00 -2.39790967E+00  6.40271111E+00
  2    2    2      O    8   --   6.39781533E+01  8.40640681E+00 -2.18681921E+00  6.40663690E+00
  3    3    3      O    8   --   6.05221188E+01  8.41183664E+00 -2.39277368E+00  6.41062370E+00
  4    4    4      O    8   --   6.36667062E+01  8.39869480E+00 -2.18665045E+00  6.40845220E+00
  5    5    5      O    8   --   6.23375903E+01  8.41847797E+00 -2.44955277E+00  6.43079729E+00
  6    6    6      O    8   --   6.29905661E+01  8.40177784E+00 -2.26371056E+00  6.39040490E+00
  7    7    7      O    8   --   6.26773916E+01  8.43077341E+00 -2.44811007E+00  6.43819414E+00
  8    8    8      O    8   --   6.31555664E+01  8.34332905E+00 -2.27144163E+00  6.38532859E+00
  9    9    9      O    8   --   5.95944162E+01  8.43557112E+00 -2.39420218E+00  6.40504474E+00
  10   10   10     O    8   --   6.37148799E+01  8.36764826E+00 -2.18167826E+00  6.40873463E+00
  11   11   11     O    8   --   5.94550776E+01  8.38073476E+00 -2.39430421E+00  6.40592947E+00
  12   12   12     O    8   --   6.37746973E+01  8.46907742E+00 -2.18698114E+00  6.40834308E+00
  13   13   13     O    8   --   6.24627060E+01  8.42309508E+00 -2.44691539E+00  6.43494610E+00
  14   14   14     O    8   --   6.32568486E+01  8.42326416E+00 -2.27402677E+00  6.38475914E+00
  15   15   15     O    8   --   6.21881738E+01  8.41112991E+00 -2.44762252E+00  6.43533813E+00
  16   16   16     O    8   --   6.32323642E+01  8.34369523E+00 -2.27493724E+00  6.38443639E+00
  17   17   17     O    8   --   5.96999832E+01  8.38202985E+00 -2.39224195E+00  6.40442410E+00
  18   18   18     O    8   --   6.36073476E+01  8.39500669E+00 -2.18131057E+00  6.40577731E+00
  19   19   19     O    8   --   5.95736288E+01  8.39103345E+00 -2.39367812E+00  6.40335476E+00
  20   20   20     O    8   --   6.39315224E+01  8.39946219E+00 -2.18156354E+00  6.40969813E+00
  21   21   21     O    8   --   6.26580094E+01  8.46138213E+00 -2.44765460E+00  6.43181837E+00
  22   22   22     O    8   --   6.31641248E+01  8.39149266E+00 -2.27506976E+00  6.38448855E+00
  23   23   23     O    8   --   6.25123761E+01  8.48726416E+00 -2.45482305E+00  6.43244278E+00
  24   24   24     O    8   --   6.32575999E+01  8.35085535E+00 -2.26691503E+00  6.38350411E+00
  25   25   25     O    8   --   5.97088226E+01  8.39994797E+00 -2.39410960E+00  6.40376025E+00
  26   26   26     O    8   --   6.35095268E+01  8.37154370E+00 -2.19367969E+00  6.40401934E+00
  27   27   27     O    8   --   5.92584209E+01  8.38589060E+00 -2.40516730E+00  6.39734021E+00
  28   28   28     O    8   --   6.44905053E+01  8.42725274E+00 -2.16648929E+00  6.40649971E+00
  29   29   29     O    8   --   6.15051815E+01  8.40565642E+00 -2.47268606E+00  6.43527222E+00
  30   30   30     O    8   --   6.34471609E+01  8.50322792E+00 -2.28834055E+00  6.38172371E+00
  31   31   31     O    8   --   6.23081009E+01  8.45463275E+00 -2.45294544E+00  6.43321296E+00
  32   32   32     O    8   --   6.31762292E+01  8.35508210E+00 -2.27326354E+00  6.38278694E+00
  33   33   33     Sr   38  --   2.03612819E+02  3.61157954E+01  3.70604696E+00  9.68182311E+00
  34   34   34     Sr   38  --   2.04725188E+02  3.61315698E+01  3.66377456E+00  9.67377783E+00
  35   35   35     Sr   38  --   2.02571739E+02  3.67212574E+01  3.72541892E+00  9.68603120E+00
  36   36   36     Sr   38  --   2.03762894E+02  3.61624267E+01  3.71298606E+00  9.68301329E+00
  37   37   37     Sr   38  --   2.02936460E+02  3.61966796E+01  3.71068669E+00  9.68415217E+00
  38   38   38     Sr   38  --   2.03172634E+02  3.61567428E+01  3.71245284E+00  9.68241858E+00
  39   39   39     Sr   38  --   2.01346097E+02  3.61076962E+01  3.69350603E+00  9.67516643E+00
  40   40   40     Sr   38  --   2.04574715E+02  3.67195889E+01  3.73174594E+00  9.67995667E+00
  41   41   41     Ba   56  --   2.44735564E+02  5.40189843E+01  3.92471328E+00  9.70018197E+00
  42   42   42     Ba   56  --   2.45753787E+02  5.43596178E+01  3.95957077E+00  9.69868569E+00
  43   43   43     Ba   56  --   2.45114626E+02  5.42349784E+01  3.95725380E+00  9.70277548E+00
  44   44   44     Ba   56  --   2.45798277E+02  5.31898677E+01  3.95437817E+00  9.69942042E+00
  45   45   45     Ba   56  --   2.43569969E+02  5.43614660E+01  3.96744391E+00  9.70141458E+00
  46   46   46     Ba   56  --   2.46495908E+02  5.33534248E+01  3.93548101E+00  9.69567244E+00
  47   47   47     Ba   56  --   2.44633415E+02  5.40353917E+01  4.01661385E+00  9.70599245E+00
  48   48   48     Ba   56  --   2.45984981E+02  5.35433290E+01  3.98286354E+00  9.71129295E+00
  49   49   49     Hg   80  --   1.66743865E+02  8.11288311E+01  6.25258717E-02  1.94480538E+01
  50   50   50     Hg   80  --   1.68738689E+02  7.64513670E+01  3.19450433E-02  1.94417193E+01
  51   51   51     Hg   80  --   1.67073641E+02  7.40138859E+01  3.52734695E-02  1.94464674E+01
  52   52   52     Hg   80  --   1.67107103E+02  8.20255146E+01  6.87594098E-02  1.94476780E+01
  53   53   53     Hg   80  --   1.66625528E+02  8.00146379E+01  9.17255252E-02  1.94538435E+01
  54   54   54     Hg   80  --   1.67645613E+02  1.14144466E+02  9.96055916E-02  1.94493328E+01
  55   55   55     Hg   80  --   1.66992757E+02  7.78679065E+01  4.99467293E-02  1.94477340E+01
  56   56   56     Hg   80  --   1.66621694E+02  7.50960203E+01  5.83810679E-02  1.94501258E+01
  57   57   57     Pb   82  --   2.02172827E+02  1.06904734E+02  1.58901100E+00  1.55370760E+01
  58   58   58     Pb   82  --   2.03785672E+02  7.74145365E+01  1.52430348E+00  1.55355128E+01
  59   59   59     Pb   82  --   2.01959490E+02  8.05550894E+01  1.57631028E+00  1.55426388E+01
  60   60   60     Pb   82  --   2.01502165E+02  7.60803475E+01  1.62672543E+00  1.55390299E+01
  61   61   61     Pb   82  --   2.02934225E+02  7.68546108E+01  1.56593623E+00  1.55398248E+01
  62   62   62     Pb   82  --   2.03199757E+02  7.48311873E+01  1.55620035E+00  1.55402705E+01
  63   63   63     Pb   82  --   2.02278756E+02  7.54847997E+01  1.57255108E+00  1.55419336E+01
  64   64   64     Pb   82  --   2.02992686E+02  8.23573592E+01  1.57343694E+00  1.55361804E+01
------------------------------------------------------------------------------------------------
  Sum                            8.53949012E+03  2.30163190E+03  2.32729480E-09  6.40000000E+02
```

critic2 took 33.3 s, reading the grids included, with 16 threads (AMD EPYC).

| Element | Valence | Mean N | Hirshfeld charge (e) | Bader charge (e) |
| --- | --- | --- | --- | --- |
| Ba | 10 | 9.702 | +0.298 | +1.537 |
| Sr | 10 | 9.681 | +0.319 | +1.595 |
| Hg | 20 | 19.448 | +0.552 | +0.780 |
| Pb | 16 | 15.539 | +0.461 | +1.102 |
| O | 6 | 6.408 | -0.408 | -1.254 |

The nominal charges are oxidation states that were assumed with the composition, and not calculated, so they need not be this structure's. Against them the mean Bader charges are Ba +1.54 for +2 (77%), Sr +1.59 for +2 (80%), Hg +0.78 for +2 (39%), Pb +1.10 for +2 (55%) and O -1.25 for -2 (63%).

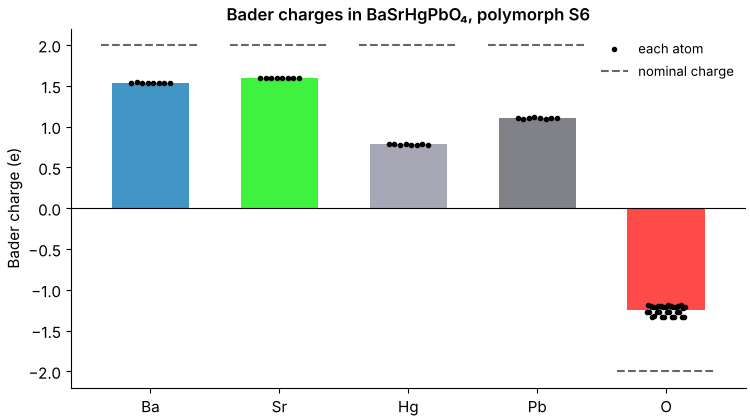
The Bader charge of each atom (dots) and each element's mean (bars), with the assumed nominal charges (dashed).

Neighbours are pairs with no third atom in the sphere that they span, and within 1.2 times either atom's nearest distance, with each distance scaled by the two covalent radii. A contact with under a fifth of the density of the densest one between the same elements is left out, as is one whose line dips twice. Along each pair's straight line the density of all electrons was interpolated, and its least value found. That lies close to the bond critical point of an unbent bond. It is low where closed shells touch, and higher where electrons are shared. Its place divides the distance into two radii.

| Pair | Distance (Å) | In the cell | Least density (e/Å³) | First radius (Å) | Second radius (Å) |
| --- | --- | --- | --- | --- | --- |
| Hg2–O18 | 1.986 | 1 | 0.931 | 1.07 | 0.91 |
| Hg6–O2 | 1.988 | 1 | 0.926 | 1.07 | 0.91 |
| Hg7–O12 | 1.988 | 1 | 0.927 | 1.07 | 0.91 |
| Hg1–O4 | 1.990 | 1 | 0.922 | 1.07 | 0.92 |
| Hg4–O10 | 1.990 | 1 | 0.921 | 1.07 | 0.92 |
| Hg8–O26 | 1.990 | 1 | 0.922 | 1.07 | 0.92 |
| Hg5–O20 | 1.992 | 1 | 0.917 | 1.08 | 0.92 |
| Hg3–O28 | 1.994 | 1 | 0.914 | 1.08 | 0.92 |
| Hg7–O6 | 2.004 | 1 | 0.898 | 1.08 | 0.92 |
| Hg2–O32 | 2.005 | 1 | 0.896 | 1.08 | 0.92 |
| Hg6–O16 | 2.007 | 1 | 0.892 | 1.08 | 0.92 |
| Hg8–O24 | 2.007 | 1 | 0.892 | 1.08 | 0.92 |
| Hg1–O14 | 2.008 | 1 | 0.890 | 1.08 | 0.92 |
| Hg3–O22 | 2.009 | 1 | 0.888 | 1.08 | 0.92 |
| Hg4–O8 | 2.009 | 1 | 0.887 | 1.08 | 0.92 |
| Hg5–O30 | 2.014 | 1 | 0.879 | 1.09 | 0.93 |
| Pb8–O29 | 2.110 | 1 | 0.709 | 1.12 | 0.99 |
| Pb2–O5 | 2.113 | 1 | 0.705 | 1.12 | 0.99 |
| Pb6–O21 | 2.114 | 1 | 0.704 | 1.12 | 0.99 |
| Pb7–O31 | 2.116 | 1 | 0.701 | 1.12 | 0.99 |
| Pb3–O15 | 2.118 | 1 | 0.697 | 1.12 | 1.00 |
| Pb5–O23 | 2.118 | 1 | 0.698 | 1.12 | 1.00 |
| Pb4–O13 | 2.126 | 1 | 0.685 | 1.13 | 1.00 |
| Pb1–O7 | 2.127 | 1 | 0.683 | 1.13 | 1.00 |
| Pb8–O25 | 2.256 | 1 | 0.517 | 1.20 | 1.06 |
| Pb7–O27 | 2.257 | 1 | 0.517 | 1.20 | 1.06 |
| Pb1–O3 | 2.258 | 1 | 0.515 | 1.20 | 1.06 |
| Pb3–O11 | 2.259 | 1 | 0.515 | 1.20 | 1.06 |
| Pb2–O1 | 2.260 | 1 | 0.513 | 1.20 | 1.06 |
| Pb3–O9 | 2.261 | 1 | 0.513 | 1.20 | 1.06 |
| Pb6–O19 | 2.262 | 1 | 0.511 | 1.20 | 1.06 |
| Pb7–O25 | 2.262 | 1 | 0.512 | 1.20 | 1.06 |
| Pb5–O17 | 2.263 | 1 | 0.511 | 1.20 | 1.06 |
| Pb1–O1 | 2.264 | 1 | 0.510 | 1.20 | 1.06 |
| Pb5–O19 | 2.264 | 1 | 0.509 | 1.20 | 1.06 |
| Pb6–O17 | 2.264 | 1 | 0.508 | 1.20 | 1.06 |
| Pb8–O27 | 2.264 | 1 | 0.510 | 1.20 | 1.06 |
| Pb2–O3 | 2.266 | 1 | 0.507 | 1.20 | 1.07 |
| Pb4–O9 | 2.269 | 1 | 0.503 | 1.20 | 1.07 |
| Pb4–O11 | 2.277 | 1 | 0.495 | 1.21 | 1.07 |
| Ba8–O29 | 2.519 | 1 | 0.317 | 1.36 | 1.16 |
| Ba7–O15 | 2.544 | 1 | 0.310 | 1.37 | 1.17 |
| Ba5–O23 | 2.553 | 1 | 0.305 | 1.38 | 1.17 |
| Ba1–O7 | 2.556 | 1 | 0.302 | 1.38 | 1.18 |
| Ba3–O31 | 2.557 | 1 | 0.302 | 1.38 | 1.18 |
| Ba4–O13 | 2.558 | 1 | 0.302 | 1.38 | 1.18 |
| Ba2–O21 | 2.563 | 1 | 0.298 | 1.38 | 1.18 |
| Ba6–O5 | 2.563 | 1 | 0.298 | 1.38 | 1.18 |
| Ba4–O12 | 2.575 | 1 | 0.275 | 1.42 | 1.16 |
| Ba5–O18 | 2.577 | 1 | 0.275 | 1.39 | 1.19 |
| Ba2–O4 | 2.578 | 1 | 0.274 | 1.39 | 1.19 |
| Ba3–O10 | 2.578 | 1 | 0.274 | 1.39 | 1.19 |
| Ba1–O2 | 2.582 | 1 | 0.271 | 1.39 | 1.19 |
| Ba7–O26 | 2.587 | 1 | 0.269 | 1.40 | 1.19 |
| Ba6–O20 | 2.592 | 1 | 0.266 | 1.43 | 1.17 |
| Ba8–O7 | 2.632 | 1 | 0.258 | 1.42 | 1.21 |
| Ba1–O4 | 2.633 | 1 | 0.258 | 1.42 | 1.21 |
| Ba4–O10 | 2.635 | 1 | 0.257 | 1.42 | 1.21 |
| Ba5–O20 | 2.635 | 1 | 0.257 | 1.42 | 1.21 |
| Ba3–O12 | 2.636 | 1 | 0.256 | 1.42 | 1.21 |
| Ba6–O18 | 2.646 | 1 | 0.250 | 1.43 | 1.22 |
| Ba2–O2 | 2.660 | 1 | 0.244 | 1.44 | 1.22 |
| Ba7–O28 | 2.669 | 1 | 0.240 | 1.44 | 1.23 |
| Ba6–O3 | 2.675 | 1 | 0.237 | 1.44 | 1.23 |
| Ba8–O3 | 2.684 | 1 | 0.233 | 1.45 | 1.23 |
| Ba8–O28 | 2.696 | 1 | 0.228 | 1.46 | 1.24 |
| Ba4–O11 | 2.729 | 1 | 0.213 | 1.47 | 1.26 |
| Ba3–O25 | 2.732 | 1 | 0.211 | 1.48 | 1.26 |
| Ba1–O1 | 2.736 | 1 | 0.210 | 1.48 | 1.26 |
| Ba5–O17 | 2.737 | 1 | 0.210 | 1.48 | 1.26 |
| Ba7–O9 | 2.741 | 1 | 0.207 | 1.48 | 1.26 |
| Ba2–O19 | 2.743 | 1 | 0.207 | 1.48 | 1.26 |
| Ba8–O6 | 2.756 | 1 | 0.200 | 1.49 | 1.27 |
| Ba7–O30 | 2.808 | 1 | 0.183 | 1.52 | 1.29 |
| Ba3–O14 | 2.835 | 1 | 0.174 | 1.53 | 1.30 |
| Ba4–O16 | 2.843 | 1 | 0.171 | 1.54 | 1.31 |
| Ba1–O6 | 2.846 | 1 | 0.171 | 1.54 | 1.31 |
| Ba2–O8 | 2.848 | 1 | 0.169 | 1.54 | 1.31 |
| Ba5–O22 | 2.851 | 1 | 0.169 | 1.54 | 1.31 |
| Ba2–O6 | 2.852 | 1 | 0.169 | 1.54 | 1.31 |
| Ba6–O24 | 2.863 | 1 | 0.165 | 1.55 | 1.32 |
| Ba7–O32 | 2.868 | 1 | 0.164 | 1.55 | 1.32 |
| Ba8–O32 | 2.888 | 1 | 0.157 | 1.56 | 1.33 |
| Ba5–O24 | 2.912 | 1 | 0.150 | 1.57 | 1.34 |
| Ba6–O22 | 2.917 | 1 | 0.148 | 1.58 | 1.34 |
| Ba1–O8 | 2.925 | 1 | 0.147 | 1.58 | 1.35 |
| Ba3–O16 | 2.931 | 1 | 0.145 | 1.58 | 1.35 |
| Ba4–O14 | 2.940 | 1 | 0.143 | 1.59 | 1.35 |
| Sr5–O5 | 2.427 | 1 | 0.286 | 1.26 | 1.16 |
| Sr7–O29 | 2.427 | 1 | 0.296 | 1.26 | 1.16 |
| Sr2–O7 | 2.429 | 1 | 0.285 | 1.26 | 1.17 |
| Sr8–O15 | 2.431 | 1 | 0.284 | 1.26 | 1.17 |
| Sr3–O13 | 2.437 | 1 | 0.280 | 1.27 | 1.17 |
| Sr4–O31 | 2.437 | 1 | 0.280 | 1.27 | 1.17 |
| Sr1–O21 | 2.439 | 1 | 0.279 | 1.27 | 1.17 |
| Sr6–O23 | 2.444 | 1 | 0.276 | 1.27 | 1.17 |
| Sr2–O29 | 2.467 | 1 | 0.271 | 1.28 | 1.18 |
| Sr1–O15 | 2.477 | 1 | 0.265 | 1.29 | 1.19 |
| Sr5–O31 | 2.485 | 1 | 0.260 | 1.29 | 1.19 |
| Sr7–O28 | 2.485 | 1 | 0.242 | 1.29 | 1.19 |
| Sr4–O5 | 2.494 | 1 | 0.255 | 1.30 | 1.20 |
| Sr6–O13 | 2.497 | 1 | 0.254 | 1.30 | 1.20 |
| Sr7–O26 | 2.497 | 1 | 0.255 | 1.30 | 1.20 |
| Sr3–O23 | 2.498 | 1 | 0.253 | 1.30 | 1.20 |
| Sr8–O21 | 2.513 | 1 | 0.245 | 1.31 | 1.21 |
| Sr1–O4 | 2.521 | 1 | 0.239 | 1.31 | 1.21 |
| Sr3–O12 | 2.524 | 1 | 0.239 | 1.31 | 1.21 |
| Sr5–O20 | 2.524 | 1 | 0.239 | 1.31 | 1.21 |
| Sr4–O10 | 2.528 | 1 | 0.236 | 1.31 | 1.21 |
| Sr8–O26 | 2.529 | 1 | 0.236 | 1.32 | 1.21 |
| Sr2–O2 | 2.533 | 1 | 0.234 | 1.32 | 1.22 |
| Sr6–O18 | 2.535 | 1 | 0.233 | 1.32 | 1.22 |
| Sr6–O9 | 2.570 | 1 | 0.218 | 1.34 | 1.23 |
| Sr1–O11 | 2.571 | 1 | 0.218 | 1.34 | 1.23 |
| Sr8–O17 | 2.575 | 1 | 0.216 | 1.34 | 1.24 |
| Sr4–O1 | 2.577 | 1 | 0.215 | 1.34 | 1.24 |
| Sr2–O25 | 2.582 | 1 | 0.213 | 1.34 | 1.24 |
| Sr3–O19 | 2.584 | 1 | 0.212 | 1.34 | 1.24 |
| Sr3–O22 | 2.603 | 1 | 0.203 | 1.35 | 1.25 |
| Sr6–O16 | 2.609 | 1 | 0.200 | 1.36 | 1.25 |
| Sr5–O27 | 2.611 | 1 | 0.200 | 1.36 | 1.25 |
| Sr8–O8 | 2.611 | 1 | 0.199 | 1.36 | 1.25 |
| Sr4–O24 | 2.615 | 1 | 0.197 | 1.36 | 1.26 |
| Sr7–O27 | 2.620 | 1 | 0.196 | 1.36 | 1.26 |
| Sr5–O14 | 2.625 | 1 | 0.193 | 1.36 | 1.26 |
| Sr7–O32 | 2.635 | 1 | 0.191 | 1.37 | 1.26 |
| Sr1–O30 | 2.681 | 1 | 0.172 | 1.39 | 1.29 |
| Sr1–O8 | 2.683 | 1 | 0.173 | 1.40 | 1.29 |
| Sr2–O32 | 2.683 | 1 | 0.171 | 1.40 | 1.29 |
| Sr4–O14 | 2.691 | 1 | 0.169 | 1.40 | 1.29 |
| Sr6–O22 | 2.694 | 1 | 0.168 | 1.40 | 1.29 |
| Sr3–O16 | 2.696 | 1 | 0.167 | 1.40 | 1.29 |
| Sr2–O6 | 2.701 | 1 | 0.166 | 1.40 | 1.30 |
| Sr5–O24 | 2.702 | 1 | 0.166 | 1.41 | 1.30 |
| Sr8–O30 | 2.709 | 1 | 0.163 | 1.41 | 1.30 |
| Sr7–O30 | 2.796 | 1 | 0.138 | 1.43 | 1.37 |
| Ba6–Pb6 | 3.770 | 1 | 0.065 | 1.81 | 1.96 |
| Ba3–Pb3 | 3.782 | 1 | 0.064 | 1.82 | 1.97 |
| Ba1–Pb5 | 3.788 | 1 | 0.062 | 1.82 | 1.97 |
| Ba5–Pb1 | 3.803 | 1 | 0.060 | 1.83 | 1.98 |
| Ba7–Pb7 | 3.807 | 1 | 0.060 | 1.83 | 1.98 |
| Ba2–Pb2 | 3.850 | 1 | 0.056 | 1.85 | 2.00 |
| Ba4–Pb8 | 3.865 | 1 | 0.054 | 1.86 | 2.01 |
| Ba8–Pb7 | 3.888 | 1 | 0.052 | 1.87 | 2.02 |
| Ba5–Ba6 | 3.627 | 1 | 0.058 | 1.81 | 1.81 |
| Ba3–Ba4 | 3.651 | 1 | 0.056 | 1.83 | 1.83 |
| Ba1–Ba2 | 3.655 | 1 | 0.056 | 1.83 | 1.83 |
| Ba7–Sr7 | 3.691 | 1 | 0.040 | 1.96 | 1.73 |
| Ba8–Sr2 | 3.843 | 1 | 0.036 | 2.04 | 1.81 |
| Sr7–Pb4 | 3.817 | 1 | 0.041 | 1.72 | 2.10 |
| Sr5–Pb1 | 3.896 | 1 | 0.036 | 1.75 | 2.14 |
| Sr8–Pb4 | 3.928 | 1 | 0.034 | 1.77 | 2.16 |
| Sr1–Pb5 | 3.931 | 1 | 0.034 | 1.77 | 2.16 |
| Sr4–Pb8 | 3.938 | 1 | 0.034 | 1.77 | 2.17 |
| Sr6–Pb6 | 3.955 | 1 | 0.033 | 1.78 | 2.18 |
| Sr3–Pb3 | 3.971 | 1 | 0.032 | 1.79 | 2.18 |
| Sr2–Pb2 | 3.989 | 1 | 0.032 | 1.80 | 2.19 |

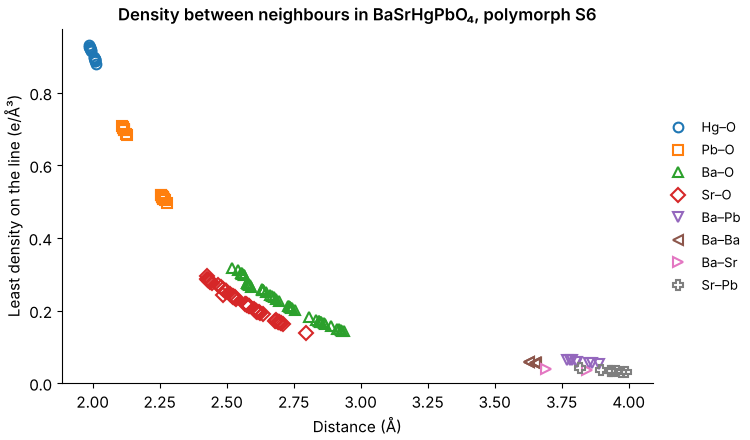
The least electron density on the straight line between each pair of neighbours, against their distance.

This is the density in e/Å³ along the densest contact of each pair of elements, against the share of the way from the first atom to the second.

| Share | Hg–O, 1.99 Å | Pb–O, 2.11 Å | Ba–O, 2.52 Å | Sr–O, 2.43 Å | Ba–Pb, 3.77 Å | Ba–Ba, 3.63 Å | Ba–Sr, 3.69 Å | Sr–Pb, 3.82 Å |
| --- | --- | --- | --- | --- | --- | --- | --- | --- |
| 0.15 | 82.5 | 59.8 | 32.6 | 19.5 | 5.8 | 6.96 | 6.4 | 3.57 |
| 0.20 | 25.6 | 22.6 | 10.1 | 5.49 | 2.03 | 2.26 | 2.15 | 1.74 |
| 0.25 | 13.2 | 11.9 | 3.62 | 3.1 | 1.06 | 1.2 | 1.12 | 0.733 |
| 0.30 | 7.1 | 5.98 | 1.96 | 1.95 | 0.523 | 0.611 | 0.557 | 0.281 |
| 0.35 | 3.74 | 2.99 | 1.25 | 1.15 | 0.243 | 0.293 | 0.261 | 0.111 |
| 0.40 | 2.06 | 1.59 | 0.791 | 0.664 | 0.118 | 0.14 | 0.122 | 0.0537 |
| 0.45 | 1.3 | 0.978 | 0.504 | 0.406 | 0.072 | 0.0757 | 0.0635 | 0.0412 |
| 0.50 | 0.991 | 0.744 | 0.355 | 0.304 | 0.0665 | 0.0584 | 0.0423 | 0.0495 |
| 0.55 | 0.936 | 0.719 | 0.317 | 0.314 | 0.0888 | 0.0756 | 0.0413 | 0.0756 |
| 0.60 | 1.07 | 0.849 | 0.381 | 0.42 | 0.142 | 0.14 | 0.063 | 0.128 |
| 0.65 | 1.4 | 1.17 | 0.566 | 0.65 | 0.248 | 0.293 | 0.135 | 0.228 |
| 0.70 | 1.96 | 1.73 | 0.952 | 1.09 | 0.47 | 0.611 | 0.336 | 0.441 |
| 0.75 | 2.83 | 2.64 | 1.68 | 1.89 | 1.02 | 1.2 | 0.838 | 0.961 |
| 0.80 | 4.07 | 4 | 2.98 | 3.24 | 2.78 | 2.27 | 1.91 | 2.63 |
| 0.85 | 5.62 | 5.77 | 5.01 | 5.28 | 9.19 | 6.96 | 3.82 | 8.79 |

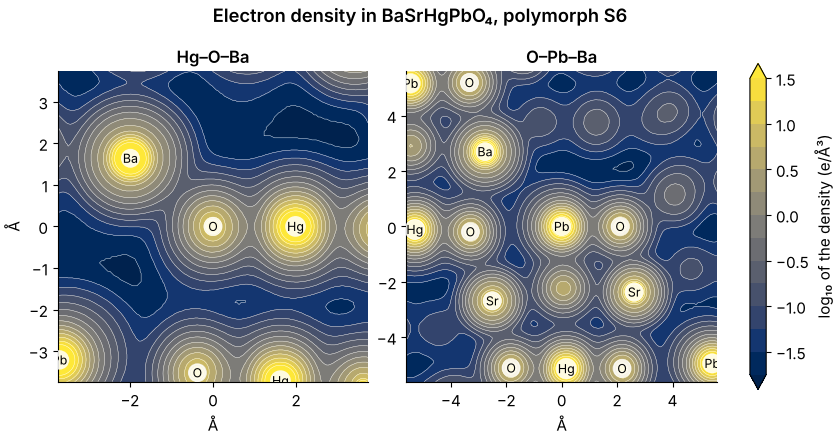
The density of all electrons in planes through Hg–O–Ba and O–Pb–Ba, with contours a quarter of a decade apart. Atoms within 0.35 Å of a plane are labelled.

The electron localisation function, ELF, is near 1 where electrons pair, 0.5 in a uniform gas, and near 0 between closed shells. It was found from the smooth valence orbitals on a grid of 48×80×90 points, so it is only qualitative near a nucleus, and means nothing inside the cores. These are its values along the same lines.

| Share | Hg–O | Pb–O | Ba–O | Sr–O | Ba–Pb | Ba–Ba | Ba–Sr | Sr–Pb |
| --- | --- | --- | --- | --- | --- | --- | --- | --- |
| 0.25 | 0.57 | 0.19 | 0.85 | 0.88 | 0.90 | 0.89 | 0.89 | 0.83 |
| 0.30 | 0.50 | 0.14 | 0.88 | 0.87 | 0.83 | 0.84 | 0.82 | 0.60 |
| 0.35 | 0.41 | 0.21 | 0.86 | 0.80 | 0.61 | 0.69 | 0.63 | 0.18 |
| 0.40 | 0.31 | 0.29 | 0.76 | 0.57 | 0.23 | 0.31 | 0.27 | 0.03 |
| 0.45 | 0.24 | 0.32 | 0.47 | 0.23 | 0.05 | 0.05 | 0.06 | 0.02 |
| 0.50 | 0.24 | 0.30 | 0.20 | 0.10 | 0.07 | 0.02 | 0.02 | 0.12 |
| 0.55 | 0.35 | 0.34 | 0.13 | 0.16 | 0.30 | 0.05 | 0.01 | 0.41 |
| 0.60 | 0.54 | 0.50 | 0.27 | 0.39 | 0.57 | 0.31 | 0.04 | 0.61 |
| 0.65 | 0.70 | 0.69 | 0.56 | 0.68 | 0.57 | 0.69 | 0.22 | 0.58 |
| 0.70 | 0.77 | 0.79 | 0.77 | 0.81 | 0.54 | 0.84 | 0.61 | 0.54 |
| 0.75 | 0.74 | 0.79 | 0.84 | 0.85 | 0.49 | 0.90 | 0.83 | 0.50 |

| Pair | Mean ELF where the density is least |
| --- | --- |
| Hg–O | 0.32 |
| Pb–O | 0.26 |
| Ba–O | 0.10 |
| Sr–O | 0.08 |
| Ba–Pb | 0.05 |
| Ba–Ba | 0.02 |
| Ba–Sr | 0.01 |
| Sr–Pb | 0.02 |

Its maxima above 0.6 that lie over 0.45 Å from every nucleus mark bonding pairs, lone pairs, or the closed outer shell of an anion or a cation. One this close to a heavy atom can lie inside its core. In a void with almost no density the function is unreliable. Those over 0.5 Å beyond the nearest atom's covalent radius aren't listed. This is the highest beside each site.

| Nearest site | ELF | Fractional position | Distance (Å) | Next nearest | Its distance (Å) |
| --- | --- | --- | --- | --- | --- |
| Ba8 | 0.92 | 0.312 0.988 0.167 | 0.80 | O28 | 2.20 |
| Ba3 | 0.91 | 0.958 0.662 0.433 | 0.87 | O10 | 2.17 |
| Ba4 | 0.91 | 0.417 0.762 0.556 | 0.81 | O10 | 2.14 |
| Ba7 | 0.91 | 0.958 0.662 0.933 | 0.87 | O26 | 2.22 |
| Ba6 | 0.91 | 0.979 0.238 0.978 | 0.84 | O18 | 2.47 |
| Ba1 | 0.91 | 0.562 0.238 0.433 | 0.78 | O7 | 2.11 |
| Ba2 | 0.91 | 0.917 0.262 0.556 | 0.80 | O2 | 2.17 |
| Ba5 | 0.91 | 0.562 0.238 0.933 | 0.78 | O23 | 2.14 |
| Sr5 | 0.90 | 0.812 0.500 0.178 | 0.71 | O31 | 2.08 |
| Sr8 | 0.90 | 0.188 0.500 0.822 | 0.72 | O21 | 2.11 |
| Sr4 | 0.90 | 0.188 0.512 0.322 | 0.70 | O10 | 2.11 |
| Sr3 | 0.90 | 0.312 0.988 0.678 | 0.70 | O12 | 2.13 |
| Sr6 | 0.90 | 0.688 0.000 0.822 | 0.72 | O13 | 2.11 |
| Sr2 | 0.90 | 0.688 0.000 0.322 | 0.72 | O29 | 2.13 |
| Sr1 | 0.90 | 0.812 0.500 0.689 | 0.67 | O15 | 2.01 |
| Sr7 | 0.89 | 0.438 0.750 0.056 | 0.67 | O26 | 2.02 |
| O6 | 0.87 | 0.188 0.075 0.356 | 0.58 | Hg7 | 2.22 |
| O24 | 0.87 | 0.292 0.425 0.144 | 0.62 | Sr4 | 2.13 |
| O8 | 0.87 | 0.292 0.425 0.644 | 0.60 | Sr8 | 2.16 |
| O30 | 0.87 | 0.708 0.588 0.867 | 0.60 | Hg5 | 2.18 |
| O16 | 0.87 | 0.792 0.925 0.644 | 0.61 | Sr6 | 2.14 |
| O14 | 0.87 | 0.708 0.575 0.356 | 0.62 | Sr5 | 2.17 |
| O22 | 0.87 | 0.062 0.088 0.889 | 0.61 | Hg3 | 2.20 |
| O32 | 0.87 | 0.750 0.888 0.111 | 0.61 | Sr7 | 2.10 |
| O20 | 0.87 | 0.854 0.388 0.022 | 0.60 | Ba6 | 2.18 |
| O4 | 0.87 | 0.854 0.400 0.533 | 0.61 | Hg1 | 2.20 |
| O12 | 0.87 | 0.354 0.888 0.522 | 0.59 | Ba4 | 2.19 |
| O28 | 0.87 | 0.375 0.888 0.022 | 0.60 | Sr7 | 2.16 |
| O2 | 0.87 | 0.646 0.125 0.489 | 0.61 | Ba1 | 2.12 |
| O18 | 0.87 | 0.646 0.125 0.989 | 0.60 | Ba5 | 2.13 |
| O10 | 0.87 | 0.146 0.612 0.478 | 0.58 | Ba3 | 2.18 |
| O26 | 0.87 | 0.167 0.638 0.000 | 0.63 | Ba7 | 2.13 |
| O27 | 0.87 | 0.625 0.675 0.122 | 0.61 | Sr7 | 2.01 |
| O19 | 0.87 | 0.167 0.112 0.656 | 0.58 | Sr3 | 2.02 |
| O25 | 0.87 | 0.833 0.888 0.344 | 0.60 | Sr2 | 2.01 |
| O3 | 0.87 | 0.125 0.175 0.122 | 0.60 | Ba6 | 2.09 |
| O9 | 0.87 | 0.833 0.888 0.844 | 0.58 | Sr6 | 2.02 |
| O17 | 0.87 | 0.375 0.338 0.878 | 0.58 | Ba5 | 2.20 |
| O1 | 0.87 | 0.333 0.388 0.344 | 0.57 | Sr4 | 2.03 |
| O11 | 0.87 | 0.667 0.612 0.656 | 0.56 | Sr1 | 2.02 |
| O5 | 0.86 | 0.896 0.388 0.233 | 0.59 | Sr5 | 2.03 |
| O23 | 0.86 | 0.604 0.112 0.767 | 0.59 | Sr6 | 2.03 |
| O29 | 0.86 | 0.396 0.875 0.211 | 0.59 | Ba8 | 2.04 |
| O15 | 0.86 | 0.104 0.612 0.767 | 0.60 | Sr8 | 2.01 |
| O31 | 0.86 | 0.104 0.612 0.267 | 0.59 | Sr4 | 2.02 |
| O21 | 0.86 | 0.896 0.400 0.733 | 0.62 | Sr1 | 1.91 |
| O13 | 0.86 | 0.396 0.888 0.733 | 0.57 | Sr3 | 2.03 |
| O7 | 0.86 | 0.625 0.125 0.289 | 0.62 | Sr2 | 1.97 |
| Pb6 | 0.68 | 0.875 0.225 0.833 | 1.58 | O23 | 2.60 |
| Pb7 | 0.68 | 0.104 0.775 0.156 | 1.57 | Ba8 | 2.72 |
| Pb8 | 0.68 | 0.375 0.725 0.333 | 1.63 | O31 | 2.60 |
| Pb3 | 0.68 | 0.125 0.775 0.667 | 1.61 | O13 | 2.57 |
| Pb5 | 0.67 | 0.562 0.288 0.656 | 1.51 | O8 | 2.50 |
| Pb1 | 0.67 | 0.583 0.288 0.156 | 1.55 | O24 | 2.59 |
| Pb2 | 0.67 | 0.938 0.212 0.344 | 1.56 | O6 | 2.47 |
| Pb4 | 0.67 | 0.417 0.712 0.844 | 1.57 | O30 | 2.52 |
| Hg1 | 0.61 | 0.667 0.450 0.444 | 0.50 | O4 | 1.73 |
| Hg4 | 0.61 | 0.333 0.550 0.556 | 0.51 | O10 | 1.74 |
| Hg5 | 0.61 | 0.667 0.450 0.944 | 0.52 | O20 | 1.71 |
| Hg3 | 0.61 | 0.188 0.012 0.956 | 0.51 | O22 | 1.73 |
| Hg8 | 0.61 | 0.333 0.550 0.056 | 0.48 | O26 | 1.74 |
| Hg2 | 0.61 | 0.812 0.038 0.044 | 0.48 | O18 | 1.71 |
| Hg7 | 0.61 | 0.167 0.950 0.444 | 0.49 | O12 | 1.75 |
| Hg6 | 0.61 | 0.833 0.050 0.556 | 0.52 | O2 | 1.75 |

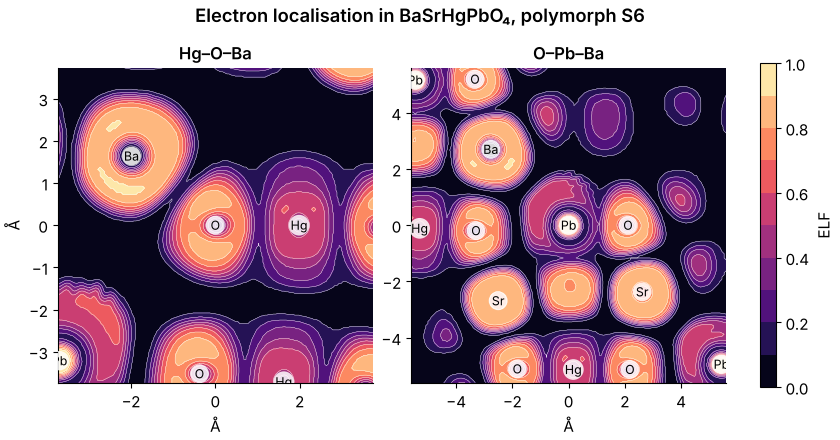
The electron localisation function of the valence electrons in planes through Hg–O–Ba and O–Pb–Ba. Atoms within 0.35 Å of a plane are labelled, and values inside their cores mean nothing. Any specks or ragged edges where the density is low are numerical noise.

VASP averages an electron's electrostatic energy in the smooth density over a small sphere round each nucleus. Between atoms of one element, a lower energy tends to bind the core electrons more tightly. It isn't a core level, which also feels exchange and correlation, and the true shape of the atom's own shells inside its sphere. So calculated core levels can split by more or less. These are VASP's values in eV, with the atoms in order of atomic number.

```
 average (electrostatic) potential at core
       1-119.3533       2-119.5418       3-119.3313       4-119.5409       5-118.9455
       6-119.6351       7-118.9453       8-119.6220       9-119.3135      10-119.5232
      11-119.2974      12-119.5588      13-118.8905      14-119.6281      15-118.9061
      16-119.6272      17-119.3529      18-119.5745      19-119.3511      20-119.5108
      21-118.9318      22-119.6053      23-118.9230      24-119.6371      25-119.3667
      26-119.5386      27-119.3984      28-119.5033      29-118.9514      30-119.6481
      31-118.9361      32-119.6730      33 -60.2167      34 -60.2744      35 -60.1742
      36 -60.1810      37 -60.2272      38 -60.1882      39 -60.4891      40 -60.2011
      41 -87.5670      42 -87.5404      43 -87.5448      44 -87.5549      45 -87.5536
      46 -87.5301      47 -87.4744      48 -87.2766      49 -97.2418      50 -97.2827
      51 -97.2386      52 -97.2148      53 -97.2045      54 -97.2499      55 -97.2622
      56 -97.2653      57 -56.8755      58 -56.8983      59 -56.8490      60 -56.8209
      61 -56.8732      62 -56.8739      63 -56.8909      64 -56.9044
```

| Site | Energy at the core (eV) | Below the element's mean (eV) | Madelung potential of the Bader charges (V) | Of the nominal charges (V) |
| --- | --- | --- | --- | --- |
| Ba1 | -87.567 | +0.06 | -13.05 | -18.42 |
| Ba2 | -87.540 | +0.04 | -13.15 | -18.59 |
| Ba3 | -87.545 | +0.04 | -13.02 | -18.40 |
| Ba4 | -87.555 | +0.05 | -13.09 | -18.50 |
| Ba5 | -87.554 | +0.05 | -13.14 | -18.65 |
| Ba6 | -87.530 | +0.02 | -13.16 | -18.75 |
| Ba7 | -87.474 | -0.03 | -13.19 | -18.77 |
| Ba8 | -87.277 | -0.23 | -13.48 | -18.88 |
| Sr1 | -60.217 | -0.03 | -15.37 | -21.36 |
| Sr2 | -60.274 | +0.03 | -15.22 | -21.05 |
| Sr3 | -60.174 | -0.07 | -15.39 | -21.33 |
| Sr4 | -60.181 | -0.06 | -15.35 | -21.32 |
| Sr5 | -60.227 | -0.02 | -15.26 | -21.18 |
| Sr6 | -60.188 | -0.06 | -15.42 | -21.43 |
| Sr7 | -60.489 | +0.25 | -14.80 | -20.74 |
| Sr8 | -60.201 | -0.04 | -15.42 | -21.47 |
| Hg1 | -97.242 | 0.00 | -9.77 | -19.97 |
| Hg2 | -97.283 | +0.04 | -9.71 | -19.94 |
| Hg3 | -97.239 | -0.01 | -9.79 | -20.05 |
| Hg4 | -97.215 | -0.03 | -9.87 | -20.11 |
| Hg5 | -97.204 | -0.04 | -9.87 | -20.21 |
| Hg6 | -97.250 | 0.00 | -9.72 | -19.89 |
| Hg7 | -97.262 | +0.02 | -9.70 | -19.80 |
| Hg8 | -97.265 | +0.02 | -9.67 | -19.91 |
| Pb1 | -56.876 | 0.00 | -11.69 | -19.66 |
| Pb2 | -56.898 | +0.03 | -11.55 | -19.55 |
| Pb3 | -56.849 | -0.02 | -11.74 | -19.80 |
| Pb4 | -56.821 | -0.05 | -11.96 | -20.03 |
| Pb5 | -56.873 | 0.00 | -11.65 | -19.66 |
| Pb6 | -56.874 | 0.00 | -11.62 | -19.68 |
| Pb7 | -56.891 | +0.02 | -11.52 | -19.46 |
| Pb8 | -56.904 | +0.03 | -11.51 | -19.49 |
| O1 | -119.353 | -0.01 | +11.16 | +18.55 |
| O2 | -119.542 | +0.18 | +11.43 | +19.36 |
| O3 | -119.331 | -0.03 | +11.19 | +18.51 |
| O4 | -119.541 | +0.18 | +11.43 | +19.29 |
| O5 | -118.945 | -0.42 | +12.37 | +17.63 |
| O6 | -119.635 | +0.27 | +12.42 | +20.52 |
| O7 | -118.945 | -0.42 | +12.28 | +17.80 |
| O8 | -119.622 | +0.26 | +12.30 | +20.01 |
| O9 | -119.314 | -0.05 | +11.01 | +18.25 |
| O10 | -119.523 | +0.16 | +11.46 | +19.32 |
| O11 | -119.297 | -0.06 | +11.10 | +18.38 |
| O12 | -119.559 | +0.20 | +11.53 | +19.47 |
| O13 | -118.891 | -0.47 | +12.28 | +17.54 |
| O14 | -119.628 | +0.27 | +12.38 | +20.22 |
| O15 | -118.906 | -0.46 | +12.29 | +17.49 |
| O16 | -119.627 | +0.27 | +12.31 | +20.13 |
| O17 | -119.353 | -0.01 | +11.15 | +18.47 |
| O18 | -119.575 | +0.21 | +11.40 | +19.25 |
| O19 | -119.351 | -0.01 | +11.14 | +18.55 |
| O20 | -119.511 | +0.15 | +11.43 | +19.22 |
| O21 | -118.932 | -0.43 | +12.30 | +17.59 |
| O22 | -119.605 | +0.24 | +12.22 | +19.90 |
| O23 | -118.923 | -0.44 | +12.32 | +17.61 |
| O24 | -119.637 | +0.28 | +12.29 | +20.06 |
| O25 | -119.367 | +0.01 | +11.27 | +18.70 |
| O26 | -119.539 | +0.18 | +11.68 | +19.33 |
| O27 | -119.398 | +0.04 | +11.27 | +18.57 |
| O28 | -119.503 | +0.14 | +11.40 | +19.31 |
| O29 | -118.951 | -0.41 | +12.61 | +17.96 |
| O30 | -119.648 | +0.29 | +12.22 | +19.71 |
| O31 | -118.936 | -0.43 | +12.44 | +17.77 |
| O32 | -119.673 | +0.31 | +12.40 | +20.21 |

The Madelung potentials are Ewald sums over point charges at the other nuclei. A higher one binds electrons more tightly, but it leaves out the atom's own charge and the shapes of its neighbours, so it need not follow small shifts. Their energy, E = ½ Σ qV, is -7.78 eV per atom with the Bader charges and -19.39 with the nominal ones.

## Thermal expansion and heat capacity of polymorph S6

The phonons here are calculated in the learned interatomic potential that was used for the structure search.

A harmonic crystal doesn't expand. A real one does because its frequencies change with strain, so that straining it can lower the phonons' free energy at the cost of some elastic energy. Two routes are taken. The first expands to first order about the static structure, which gives every direction. The second finds the least of the free energy over several volumes, which also gives the bulk modulus against temperature, but it keeps the static shape of the cell at each volume. Neither includes the change of frequency that the phonons' own amplitudes bring.

### Polymorph S6

The structure (P1, 64 atoms) was taken from DFT and relaxed again in the learned potential, since phonons need a structure at rest in the forces that are used. Its volume went from 19.772 to 19.704 Å³ per atom, a change of −0.3%, and the furthest that an atom moved within the cell was 0.057 Å. The conventional cell is then a = 7.172, b = 13.365 and c = 14.833 Å, with α = 114.9°, β = 100.0° and γ = 91.8°.

The force constants come from moving each of the 64 atoms of the primitive cell by ±0.02 Å along three axes, in a supercell of 2048 atoms whose shortest repeat is 37.1 Å. On a mesh of 10×6×6 wave vectors, which avoids Γ, the frequencies reach 20.17 THz and average 6.94 THz. The lowest is 0.13 THz, so none is imaginary.

The mesh's modes are spread as follows, per atom of the crystal. Each mode is divided among the elements by their shares of its kinetic energy.

| Frequency (THz) | All | O | Sr | Ba | Hg | Pb |
| --- | --- | --- | --- | --- | --- | --- |
| 0.00 to 0.67 | 0.0124 | 0.0011 | 0.0015 | 0.0023 | 0.0035 | 0.0041 |
| 0.67 to 1.34 | 0.1991 | 0.0145 | 0.0129 | 0.0242 | 0.0323 | 0.1152 |
| 1.34 to 2.02 | 0.3070 | 0.0153 | 0.0138 | 0.0352 | 0.1794 | 0.0632 |
| 2.02 to 2.69 | 0.2641 | 0.0190 | 0.0209 | 0.0746 | 0.0950 | 0.0546 |
| 2.69 to 3.36 | 0.2240 | 0.0122 | 0.0490 | 0.0987 | 0.0227 | 0.0414 |
| 3.36 to 4.03 | 0.1729 | 0.0081 | 0.0605 | 0.0645 | 0.0093 | 0.0305 |
| 4.03 to 4.71 | 0.1552 | 0.0060 | 0.0859 | 0.0311 | 0.0085 | 0.0237 |
| 4.71 to 5.38 | 0.1652 | 0.0060 | 0.1044 | 0.0319 | 0.0027 | 0.0203 |
| 6.05 to 6.72 | 0.1027 | 0.0934 | 0.0052 | 0.0028 | 0.0009 | 0.0003 |
| 6.72 to 7.40 | 0.1518 | 0.1416 | 0.0066 | 0.0020 | 0.0009 | 0.0008 |
| 7.40 to 8.07 | 0.1549 | 0.1480 | 0.0031 | 0.0017 | 0.0013 | 0.0008 |
| 8.07 to 8.74 | 0.1903 | 0.1803 | 0.0041 | 0.0019 | 0.0021 | 0.0020 |
| 8.74 to 9.41 | 0.1359 | 0.1291 | 0.0020 | 0.0009 | 0.0005 | 0.0035 |
| 9.41 to 10.08 | 0.0702 | 0.0667 | 0.0012 | 0.0005 | 0.0004 | 0.0013 |
| 10.08 to 10.76 | 0.0787 | 0.0747 | 0.0007 | 0.0005 | 0.0003 | 0.0025 |
| 10.76 to 11.43 | 0.0995 | 0.0956 | 0.0012 | 0.0009 | 0.0003 | 0.0015 |
| 11.43 to 12.10 | 0.0804 | 0.0775 | 0.0005 | 0.0003 | 0.0001 | 0.0019 |
| 12.10 to 12.77 | 0.0402 | 0.0379 | 0.0005 | 0.0003 | 0.0001 | 0.0014 |
| 12.77 to 13.45 | 0.0178 | 0.0166 | 0.0003 | 0.0002 | 0.0001 | 0.0007 |
| 13.45 to 14.12 | 0.0025 | 0.0023 | 0.0001 | 0.0000 | 0.0000 | 0.0001 |
| 15.46 to 16.14 | 0.0283 | 0.0268 | 0.0001 | 0.0000 | 0.0005 | 0.0009 |
| 16.14 to 16.81 | 0.0886 | 0.0841 | 0.0002 | 0.0001 | 0.0021 | 0.0022 |
| 16.81 to 17.48 | 0.1231 | 0.1186 | 0.0002 | 0.0001 | 0.0024 | 0.0017 |
| 17.48 to 18.15 | 0.0100 | 0.0095 | 0.0000 | 0.0000 | 0.0003 | 0.0001 |
| 18.15 to 18.82 | 0.0827 | 0.0765 | 0.0001 | 0.0001 | 0.0060 | 0.0001 |
| 18.82 to 19.50 | 0.0365 | 0.0334 | 0.0000 | 0.0000 | 0.0029 | 0.0001 |
| 19.50 to 20.17 | 0.0058 | 0.0053 | 0.0000 | 0.0000 | 0.0004 | 0.0000 |

#### Heat capacity and entropy

With x = hν/kT, a mode adds k·x²eˣ/(eˣ − 1)² to the heat capacity, k[x/(eˣ − 1) − ln(1 − e⁻ˣ)] to the entropy, and hν/2 + kT ln(1 − e⁻ˣ) to the free energy. These are averaged over the mesh, and given per atom. The mean square frequency is 74.28 THz², which corresponds to a Debye temperature of (h/k)·√(5⟨ν²⟩/3) = 534 K.

| T (K) | Free energy (meV) | Energy (meV) | Entropy (k) | Cv (k) | Cv (J/(g K)) |
| --- | --- | --- | --- | --- | --- |
| 0 | 43.05 | 43.05 | 0.0000 | 0.0000 | 0.0000 |
| 30 | 42.84 | 43.52 | 0.2615 | 0.5056 | 0.0483 |
| 40 | 42.54 | 44.05 | 0.4369 | 0.7187 | 0.0686 |
| 50 | 42.09 | 44.75 | 0.6176 | 0.9034 | 0.0862 |
| 75 | 40.28 | 47.12 | 1.0591 | 1.2850 | 0.1227 |
| 100 | 37.55 | 50.23 | 1.4722 | 1.5901 | 0.1518 |
| 125 | 33.96 | 53.93 | 1.8543 | 1.8347 | 0.1752 |
| 150 | 29.58 | 58.10 | 2.2067 | 2.0303 | 0.1938 |
| 200 | 18.69 | 67.50 | 2.8324 | 2.3127 | 0.2208 |
| 250 | 5.30 | 77.89 | 3.3697 | 2.4972 | 0.2384 |
| 300 | −10.25 | 88.93 | 3.8366 | 2.6206 | 0.2502 |
| 350 | −27.68 | 100.42 | 4.2474 | 2.7057 | 0.2583 |
| 400 | −46.79 | 112.22 | 4.6129 | 2.7662 | 0.2641 |
| 450 | −67.38 | 124.23 | 4.9414 | 2.8103 | 0.2683 |
| 500 | −89.32 | 136.42 | 5.2392 | 2.8433 | 0.2714 |
| 600 | −136.79 | 161.13 | 5.7620 | 2.8883 | 0.2757 |
| 700 | −188.41 | 186.15 | 6.2095 | 2.9166 | 0.2784 |
| 800 | −243.64 | 211.37 | 6.6002 | 2.9355 | 0.2802 |
| 900 | −302.04 | 236.73 | 6.9468 | 2.9487 | 0.2815 |
| 1000 | −363.27 | 262.18 | 7.2580 | 2.9582 | 0.2824 |

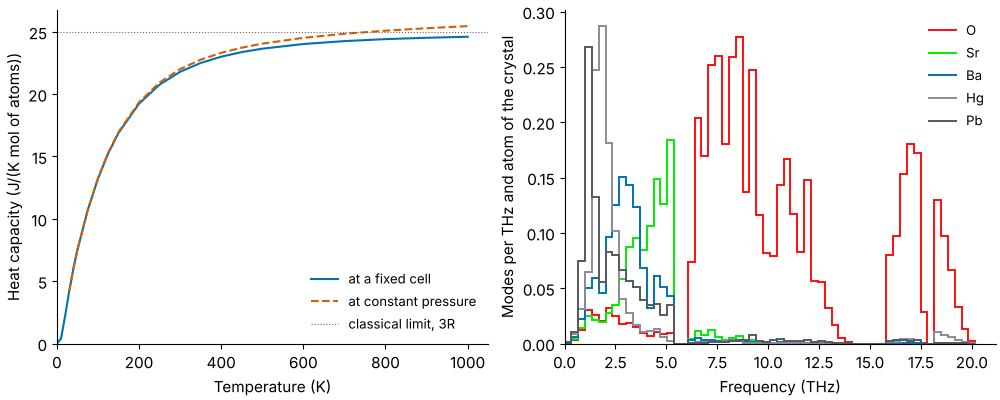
The lattice's heat capacity in S6 (left), and the density of the phonons from which it comes, divided among the elements by their shares of each mode's kinetic energy (right).

#### Stiffness

The cell was strained by ±0.6% in each of the six Voigt directions, with shears as engineering strains, and its atoms were relaxed each time. x, y and z are the Cartesian axes in which the conventional cell's unit vectors are a = (1.000, 0.000, 0.000), b = (−0.032, 0.999, 0.000), c = (−0.173, −0.427, 0.887). Stresses are in GPa, and positive in tension.

| Strain | xx | yy | zz | yz | xz | xy | Energy (meV/atom) | Largest shift (Å) |
| --- | --- | --- | --- | --- | --- | --- | --- | --- |
| +xx | 0.383 | 0.252 | 0.143 | −0.035 | 0.037 | −0.091 | 0.142 | 0.012 |
| −xx | −0.394 | −0.266 | −0.149 | 0.036 | −0.040 | 0.093 | 0.145 | 0.012 |
| +yy | 0.251 | 0.689 | 0.235 | −0.080 | 0.038 | −0.131 | 0.256 | 0.015 |
| −yy | −0.267 | −0.710 | −0.247 | 0.082 | −0.039 | 0.134 | 0.261 | 0.015 |
| +zz | 0.144 | 0.234 | 0.432 | −0.049 | 0.045 | −0.031 | 0.161 | 0.012 |
| −zz | −0.149 | −0.247 | −0.455 | 0.050 | −0.039 | 0.033 | 0.167 | 0.013 |
| +yz | −0.036 | −0.082 | −0.051 | 0.179 | −0.018 | 0.041 | 0.066 | 0.007 |
| −yz | 0.035 | 0.081 | 0.048 | −0.179 | 0.019 | −0.041 | 0.066 | 0.007 |
| +xz | 0.037 | 0.038 | 0.042 | −0.019 | 0.109 | 0.001 | 0.040 | 0.008 |
| −xz | −0.039 | −0.040 | −0.043 | 0.018 | −0.109 | 0.000 | 0.040 | 0.007 |
| +xy | −0.093 | −0.134 | −0.033 | 0.040 | 0.001 | 0.155 | 0.057 | 0.009 |
| −xy | 0.092 | 0.131 | 0.031 | −0.041 | −0.001 | −0.157 | 0.058 | 0.009 |

Each column of the stiffness is the difference between two such stresses over 0.012. So C₁₁ = (0.383 − (−0.394))/0.012 = 64.7 GPa. Making the matrix symmetric and giving it the relaxed structure's symmetry changes no entry by more than 0.1 GPa.

| C (GPa) | xx | yy | zz | yz | xz | xy |
| --- | --- | --- | --- | --- | --- | --- |
| xx | 64.7 | 43.2 | 24.4 | −5.9 | 6.4 | −15.4 |
| yy | 43.2 | 116.6 | 40.1 | −13.5 | 6.5 | −22.0 |
| zz | 24.4 | 40.1 | 73.9 | −8.2 | 7.0 | −5.3 |
| yz | −5.9 | −13.5 | −8.2 | 29.9 | −3.1 | 6.8 |
| xz | 6.4 | 6.5 | 7.0 | −3.1 | 18.1 | 0.1 |
| xy | −15.4 | −22.0 | −5.3 | 6.8 | 0.1 | 26.0 |

Its least eigenvalue is 14.9 GPa, so it resists every strain. Its inverse is the compliance S, and one over the sum of S's upper left nine entries is the static bulk modulus under even pressure, 37.8 GPa.

#### Grüneisen parameters

The force constants were calculated again in each of the twelve strained cells. A mode with eigenvector e and angular frequency ω then has γᵢ = −⟨e|∂D/∂εᵢ|e⟩/(2ω²) = −∂ln ω/∂εᵢ, where D is the dynamical matrix, and its volume parameter is the mean of γ along x, y and z. The optical modes at Γ are these. Modes within 0.005 THz share their mean. No separate long-range electric term is added to the phonons, so the splitting of longitudinal from transverse optical modes is missing at Γ and rough near it.

| Mode | THz | Mostly | γ xx | γ yy | γ zz | γ volume |
| --- | --- | --- | --- | --- | --- | --- |
| 4 | 0.97 | Pb 71% | 0.51 | −0.30 | 0.10 | 0.11 |
| 5 | 1.01 | Pb 69% | 0.84 | −0.24 | −0.19 | 0.14 |
| 6 | 1.03 | Pb 71% | 0.33 | 0.00 | 0.27 | 0.20 |
| 7 | 1.06 | Pb 56% | 0.23 | 0.34 | 0.08 | 0.22 |
| 8 | 1.09 | Hg 42% | 0.87 | 1.42 | 2.43 | 1.57 |
| 9 | 1.10 | Pb 77% | 0.63 | 0.54 | 0.14 | 0.44 |
| 10 | 1.13 | Pb 66% | 0.27 | 1.17 | 1.16 | 0.86 |
| 11 | 1.17 | Pb 74% | 0.51 | 0.59 | 0.85 | 0.65 |
| 12 | 1.22 | Pb 64% | 0.49 | −0.08 | 1.54 | 0.65 |
| 13 | 1.28 | Hg 42% | 0.80 | 1.49 | 2.97 | 1.75 |
| 14 | 1.32 | Pb 39% | −0.10 | 1.02 | 2.26 | 1.06 |
| 15 | 1.34 | Hg 48% | 0.35 | 1.16 | 1.55 | 1.02 |
| 16 | 1.39 | Pb 41% | 0.15 | 0.96 | 2.67 | 1.26 |
| 17 | 1.40 | Pb 65% | −0.37 | 0.60 | 3.24 | 1.15 |
| 18 | 1.44 | Pb 48% | 0.87 | 0.39 | 2.49 | 1.25 |
| 19 | 1.47 | Pb 53% | 0.64 | 1.09 | 1.39 | 1.04 |
| 20 | 1.49 | Pb 49% | 0.78 | 0.17 | 2.01 | 0.98 |
| 21 | 1.52 | Hg 67% | 0.61 | −0.01 | 0.48 | 0.36 |
| 22 | 1.60 | Hg 75% | 0.55 | 0.88 | 1.40 | 0.94 |
| 23 | 1.63 | Hg 82% | 0.90 | 1.35 | 0.84 | 1.03 |
| 24 | 1.66 | Hg 69% | 0.54 | 0.54 | 0.80 | 0.63 |
| 25 | 1.68 | Hg 90% | 1.03 | 1.81 | 1.44 | 1.42 |
| 26 | 1.76 | Hg 41% | −0.08 | −0.40 | 0.29 | −0.06 |
| 27 | 1.78 | Hg 67% | 0.07 | 0.96 | 1.46 | 0.83 |
| 28 | 1.82 | Hg 45% | 0.41 | 1.12 | 1.43 | 0.99 |
| 29 | 1.82 | Hg 60% | 0.41 | 1.12 | 1.43 | 0.99 |
| 30 | 1.86 | Hg 66% | 0.61 | 1.19 | 2.48 | 1.43 |
| 31 | 1.88 | Hg 61% | 1.26 | 2.16 | 0.95 | 1.46 |
| 32 | 1.90 | Hg 84% | 0.50 | 1.09 | 1.58 | 1.06 |
| 33 | 1.97 | Pb 40% | 0.67 | 1.15 | 0.31 | 0.71 |
| 34 | 2.02 | Pb 46% | 1.09 | 1.16 | 0.95 | 1.06 |
| 35 | 2.08 | Hg 73% | 0.40 | 0.93 | 1.59 | 0.97 |
| 36 | 2.15 | Hg 68% | 0.20 | 0.51 | 0.29 | 0.33 |
| 37 | 2.15 | Hg 42% | 0.55 | 0.90 | 0.24 | 0.56 |
| 38 | 2.18 | Hg 36% | 0.64 | 1.22 | 1.40 | 1.09 |
| 39 | 2.21 | Hg 33% | 0.55 | 1.08 | 1.42 | 1.02 |
| 40 | 2.25 | Pb 41% | 0.40 | 0.87 | 1.25 | 0.84 |
| 41 | 2.27 | Hg 64% | 0.99 | 1.23 | 0.68 | 0.97 |
| 42 | 2.33 | Hg 71% | 0.82 | 0.95 | 0.98 | 0.92 |
| 43 | 2.34 | Hg 43% | 0.30 | 1.16 | 0.86 | 0.77 |
| 44 | 2.36 | Pb 32% | 0.39 | 0.76 | 0.75 | 0.63 |
| 45 | 2.37 | Pb 33% | 0.46 | 0.68 | 0.72 | 0.62 |
| 46 | 2.44 | Ba 55% | 1.05 | 1.51 | 0.42 | 0.99 |
| 47 | 2.46 | Hg 57% | 0.74 | 0.68 | 0.91 | 0.78 |
| 48 | 2.50 | Hg 40% | 0.96 | 1.41 | 0.57 | 0.98 |
| 49 | 2.57 | Ba 51% | 0.85 | 1.41 | 0.69 | 0.98 |
| 50 | 2.63 | Ba 46% | 0.87 | 1.47 | 1.19 | 1.18 |
| 51 | 2.66 | Pb 59% | 0.69 | 1.16 | 0.89 | 0.91 |
| 52 | 2.66 | Hg 35% | 0.69 | 1.16 | 0.89 | 0.91 |
| 53 | 2.68 | Hg 40% | 0.65 | 1.09 | 1.38 | 1.04 |
| 54 | 2.75 | Ba 34% | 0.93 | 1.27 | 1.07 | 1.09 |
| 55 | 2.87 | Pb 39% | 0.33 | 0.34 | 0.35 | 0.34 |
| 56 | 2.93 | Pb 40% | 0.66 | 0.92 | 0.58 | 0.72 |
| 57 | 2.95 | Pb 46% | 0.61 | 0.69 | 0.26 | 0.52 |
| 58 | 3.04 | Ba 41% | 0.91 | 1.17 | 0.70 | 0.93 |
| 59 | 3.13 | Ba 57% | 0.84 | 0.98 | 1.08 | 0.96 |
| 60 | 3.16 | Ba 39% | 1.26 | 1.23 | 0.76 | 1.08 |
| 61 | 3.19 | Sr 48% | 1.25 | 1.38 | 0.61 | 1.08 |
| 62 | 3.20 | Ba 48% | 0.74 | 0.67 | 0.66 | 0.69 |
| 63 | 3.24 | Ba 52% | 1.01 | 1.24 | 0.96 | 1.07 |
| 64 | 3.28 | Ba 46% | 0.64 | 0.78 | 0.99 | 0.80 |
| 65 | 3.35 | Ba 49% | 1.00 | 1.19 | 0.87 | 1.02 |
| 66 | 3.42 | Ba 57% | 0.81 | 1.00 | 1.10 | 0.97 |
| 67 | 3.47 | Ba 46% | 0.78 | 1.02 | 1.15 | 0.99 |
| 68 | 3.60 | Ba 51% | 1.08 | 1.50 | 1.30 | 1.29 |
| 69 | 3.65 | Ba 53% | 0.76 | 0.72 | 0.70 | 0.73 |
| 70 | 3.69 | Ba 41% | 0.76 | 1.13 | 1.12 | 1.00 |
| 71 | 3.75 | Sr 39% | 0.70 | 0.51 | 0.92 | 0.71 |
| 72 | 3.79 | Sr 44% | 0.60 | 0.86 | 1.15 | 0.87 |
| 73 | 3.81 | Sr 45% | 0.72 | 0.62 | 1.02 | 0.78 |
| 74 | 3.87 | Pb 52% | 0.75 | 0.75 | 0.27 | 0.59 |
| 75 | 3.94 | Sr 51% | 0.82 | 0.90 | 0.76 | 0.83 |
| 76 | 4.04 | Sr 75% | 0.91 | 1.11 | 0.75 | 0.92 |
| 77 | 4.07 | Sr 45% | 0.82 | 1.08 | 0.92 | 0.94 |
| 78 | 4.17 | Sr 74% | 1.12 | 1.39 | 0.73 | 1.08 |
| 79 | 4.22 | Sr 60% | 0.87 | 1.33 | 1.28 | 1.16 |
| 80 | 4.32 | Sr 53% | 0.85 | 1.47 | 1.47 | 1.26 |
| 81 | 4.40 | Sr 57% | 0.86 | 1.49 | 1.23 | 1.19 |
| 82 | 4.48 | Sr 43% | 0.92 | 1.34 | 1.03 | 1.10 |
| 83 | 4.52 | Sr 41% | 0.84 | 1.44 | 1.19 | 1.16 |
| 84 | 4.66 | Sr 44% | 0.72 | 1.04 | 0.45 | 0.73 |
| 85 | 4.73 | Sr 55% | 0.97 | 1.37 | 1.35 | 1.23 |
| 86 | 4.75 | Sr 49% | 1.05 | 1.37 | 1.18 | 1.20 |
| 87 | 4.89 | Sr 52% | 0.76 | 1.26 | 1.05 | 1.02 |
| 88 | 4.95 | Sr 57% | 1.10 | 1.39 | 0.94 | 1.14 |
| 89 | 4.99 | Sr 56% | 0.99 | 1.35 | 0.62 | 0.99 |
| 90 | 5.04 | Sr 60% | 1.56 | 1.68 | 0.81 | 1.35 |
| 91 | 5.10 | Sr 57% | 0.82 | 0.94 | 0.45 | 0.74 |
| 92 | 5.18 | Sr 63% | 1.18 | 1.41 | 1.20 | 1.26 |
| 93 | 5.21 | Sr 82% | 1.87 | 1.66 | 0.75 | 1.43 |
| 94 | 5.26 | Sr 76% | 1.87 | 1.71 | 0.85 | 1.47 |
| 95 | 5.33 | Sr 62% | 0.92 | 1.05 | 0.98 | 0.98 |
| 96 | 5.37 | Sr 74% | 1.69 | 1.67 | 1.00 | 1.45 |
| 97 | 6.13 | O 85% | 2.53 | 2.56 | 1.45 | 2.18 |
| 98 | 6.35 | O 91% | 2.17 | 2.34 | 1.07 | 1.86 |
| 99 | 6.44 | O 89% | 2.17 | 2.28 | 1.82 | 2.09 |
| 100 | 6.49 | O 89% | 1.68 | 2.08 | 2.33 | 2.03 |
| 101 | 6.53 | O 90% | 1.44 | 1.97 | 3.10 | 2.17 |
| 102 | 6.60 | O 90% | 1.02 | 1.67 | 2.36 | 1.68 |
| 103 | 6.72 | O 94% | 1.40 | 2.00 | 1.88 | 1.76 |
| 104 | 6.75 | O 92% | 1.95 | 2.02 | 2.29 | 2.09 |
| 105 | 6.87 | O 94% | 1.39 | 1.67 | 2.72 | 1.93 |
| 106 | 6.96 | O 95% | 2.26 | 2.32 | 1.24 | 1.94 |
| 107 | 7.09 | O 98% | 1.60 | 2.20 | 2.06 | 1.96 |
| 108 | 7.20 | O 91% | 1.46 | 1.90 | 1.18 | 1.51 |
| 109 | 7.24 | O 93% | 1.42 | 2.02 | 1.04 | 1.49 |
| 110 | 7.27 | O 95% | 1.07 | 1.73 | 1.01 | 1.27 |
| 111 | 7.33 | O 93% | 1.41 | 1.92 | 1.54 | 1.62 |
| 112 | 7.41 | O 95% | 1.17 | 1.45 | 1.62 | 1.41 |
| 113 | 7.43 | O 94% | 1.36 | 1.97 | 1.20 | 1.51 |
| 114 | 7.48 | O 95% | 1.44 | 2.33 | 0.88 | 1.55 |
| 115 | 7.53 | O 96% | 1.25 | 1.98 | 0.89 | 1.37 |
| 116 | 7.56 | O 96% | 1.40 | 1.96 | 1.16 | 1.50 |
| 117 | 7.63 | O 96% | 1.70 | 1.57 | 0.83 | 1.36 |
| 118 | 7.64 | O 95% | 1.11 | 1.54 | 1.21 | 1.28 |
| 119 | 7.68 | O 96% | 1.08 | 1.44 | 1.75 | 1.42 |
| 120 | 7.71 | O 94% | 0.74 | 1.18 | 0.90 | 0.94 |
| 121 | 7.97 | O 94% | 0.49 | 1.43 | 1.27 | 1.07 |
| 122 | 8.05 | O 95% | 0.84 | 1.48 | 1.26 | 1.19 |
| 123 | 8.06 | O 95% | 0.70 | 1.45 | 1.20 | 1.12 |
| 124 | 8.10 | O 94% | 0.29 | 0.84 | 0.74 | 0.62 |
| 125 | 8.20 | O 95% | 0.31 | 1.08 | 0.63 | 0.67 |
| 126 | 8.25 | O 96% | 0.28 | 0.80 | 0.65 | 0.58 |
| 127 | 8.28 | O 95% | 0.28 | 0.71 | 0.66 | 0.55 |
| 128 | 8.33 | O 96% | 0.79 | 1.27 | 0.84 | 0.97 |
| 129 | 8.40 | O 94% | 0.40 | 0.98 | 0.74 | 0.71 |
| 130 | 8.49 | O 94% | 0.36 | 0.78 | 0.80 | 0.65 |
| 131 | 8.57 | O 95% | 0.67 | 1.03 | 0.58 | 0.76 |
| 132 | 8.61 | O 95% | 0.45 | 0.80 | 0.59 | 0.61 |
| 133 | 8.68 | O 95% | 0.50 | 0.80 | 0.70 | 0.67 |
| 134 | 8.71 | O 95% | 0.54 | 0.87 | 0.72 | 0.71 |
| 135 | 8.75 | O 95% | 0.29 | 0.65 | 0.64 | 0.53 |
| 136 | 8.83 | O 94% | 0.38 | 0.90 | 0.99 | 0.76 |
| 137 | 8.89 | O 96% | 0.23 | 0.55 | 0.54 | 0.44 |
| 138 | 9.07 | O 96% | 0.24 | 0.22 | 0.53 | 0.33 |
| 139 | 9.13 | O 96% | 0.17 | 0.28 | 0.35 | 0.27 |
| 140 | 9.15 | O 95% | −0.01 | 0.14 | 0.46 | 0.19 |
| 141 | 9.21 | O 94% | −0.03 | 0.17 | 0.49 | 0.21 |
| 142 | 9.29 | O 94% | −0.01 | 0.28 | 0.51 | 0.26 |
| 143 | 9.32 | O 95% | 0.14 | 0.32 | 0.39 | 0.29 |
| 144 | 9.44 | O 95% | −0.01 | 0.52 | 0.72 | 0.41 |
| 145 | 9.50 | O 95% | 0.13 | 0.33 | 0.35 | 0.27 |
| 146 | 9.58 | O 94% | 0.25 | 0.33 | 0.91 | 0.50 |
| 147 | 9.86 | O 94% | 0.40 | 0.84 | 0.29 | 0.51 |
| 148 | 10.04 | O 94% | −0.07 | 0.04 | 0.13 | 0.03 |
| 149 | 10.32 | O 95% | 0.67 | 1.04 | 0.29 | 0.66 |
| 150 | 10.44 | O 94% | 0.72 | 1.29 | 0.21 | 0.74 |
| 151 | 10.47 | O 98% | 0.47 | 0.85 | 0.65 | 0.66 |
| 152 | 10.64 | O 94% | 0.18 | 0.38 | 0.19 | 0.25 |
| 153 | 10.76 | O 94% | 0.31 | 0.54 | 0.28 | 0.38 |
| 154 | 10.80 | O 96% | 0.53 | 0.96 | 0.31 | 0.60 |
| 155 | 10.85 | O 95% | 0.69 | 0.92 | 0.40 | 0.67 |
| 156 | 11.00 | O 97% | 0.78 | 1.06 | 0.36 | 0.73 |
| 157 | 11.03 | O 97% | 0.72 | 1.10 | 0.24 | 0.69 |
| 158 | 11.16 | O 95% | 0.41 | 0.83 | 0.23 | 0.49 |
| 159 | 11.18 | O 97% | 0.63 | 0.94 | 0.28 | 0.62 |
| 160 | 11.33 | O 94% | −0.02 | 0.19 | 0.16 | 0.11 |
| 161 | 11.64 | O 96% | 0.36 | 0.76 | 0.30 | 0.47 |
| 162 | 11.81 | O 95% | 0.54 | 0.84 | 0.22 | 0.53 |
| 163 | 11.85 | O 97% | 0.11 | 0.28 | 0.19 | 0.19 |
| 164 | 11.99 | O 97% | 0.12 | 0.13 | 0.26 | 0.17 |
| 165 | 12.09 | O 96% | −0.01 | 0.11 | 0.21 | 0.10 |
| 166 | 12.12 | O 97% | 0.16 | 0.28 | 0.26 | 0.23 |
| 167 | 12.15 | O 96% | −0.01 | 0.21 | 0.19 | 0.13 |
| 168 | 12.30 | O 95% | 0.04 | 0.21 | 0.24 | 0.16 |
| 169 | 15.91 | O 95% | 0.59 | 1.29 | 0.31 | 0.73 |
| 170 | 15.98 | O 94% | 0.61 | 1.26 | 0.41 | 0.76 |
| 171 | 16.14 | O 95% | 0.61 | 1.30 | 0.41 | 0.77 |
| 172 | 16.45 | O 95% | 0.63 | 1.30 | 0.36 | 0.76 |
| 173 | 16.49 | O 95% | 0.33 | 1.12 | 0.34 | 0.60 |
| 174 | 16.65 | O 96% | 0.39 | 1.13 | 0.35 | 0.62 |
| 175 | 16.71 | O 96% | 0.42 | 1.16 | 0.38 | 0.66 |
| 176 | 16.87 | O 95% | 0.37 | 1.17 | 0.37 | 0.64 |
| 177 | 16.89 | O 96% | 0.31 | 1.09 | 0.36 | 0.59 |
| 178 | 17.01 | O 96% | 0.32 | 1.19 | 0.38 | 0.63 |
| 179 | 17.03 | O 97% | 0.34 | 1.15 | 0.39 | 0.63 |
| 180 | 17.08 | O 95% | 0.26 | 1.03 | 0.36 | 0.55 |
| 181 | 17.14 | O 97% | 0.42 | 1.34 | 0.44 | 0.73 |
| 182 | 17.20 | O 97% | 0.39 | 1.19 | 0.39 | 0.66 |
| 183 | 17.46 | O 95% | 0.50 | 1.33 | 0.37 | 0.73 |
| 184 | 17.75 | O 94% | 0.38 | 1.04 | 0.38 | 0.60 |
| 185 | 18.21 | O 92% | 0.53 | 1.48 | 0.60 | 0.87 |
| 186 | 18.32 | O 93% | 0.56 | 1.42 | 0.65 | 0.88 |
| 187 | 18.44 | O 94% | 0.55 | 1.35 | 0.68 | 0.86 |
| 188 | 18.54 | O 93% | 0.46 | 1.42 | 0.59 | 0.82 |
| 189 | 18.61 | O 93% | 0.48 | 1.35 | 0.65 | 0.83 |
| 190 | 18.67 | O 92% | 0.50 | 1.34 | 0.55 | 0.80 |
| 191 | 19.17 | O 91% | 0.46 | 1.25 | 0.60 | 0.77 |
| 192 | 19.65 | O 92% | 0.45 | 1.19 | 0.56 | 0.73 |

Over the whole mesh, with the branches numbered by frequency at each wave vector:

| Branch | Range (THz) | Mean γ | Its standard deviation | Heat capacity at 300 K (k) | Mostly |
| --- | --- | --- | --- | --- | --- |
| 1 | 0.13 to 0.98 | 0.43 | 1.05 | 0.999 | Pb 39% |
| 2 | 0.19 to 1.01 | 0.71 | 0.77 | 0.999 | Pb 40% |
| 3 | 0.26 to 1.06 | 0.80 | 0.74 | 0.998 | Pb 48% |
| 4 | 0.75 to 1.09 | 0.66 | 0.63 | 0.998 | Pb 55% |
| 5 | 0.85 to 1.12 | 0.72 | 0.53 | 0.998 | Pb 59% |
| 6 | 0.93 to 1.14 | 0.62 | 0.42 | 0.998 | Pb 63% |
| 7 | 0.99 to 1.17 | 0.63 | 0.39 | 0.997 | Pb 65% |
| 8 | 1.04 to 1.20 | 0.76 | 0.36 | 0.997 | Pb 64% |
| 9 | 1.08 to 1.24 | 0.85 | 0.33 | 0.997 | Pb 64% |
| 10 | 1.12 to 1.28 | 0.92 | 0.29 | 0.997 | Pb 64% |
| 11 | 1.16 to 1.33 | 0.97 | 0.23 | 0.997 | Pb 62% |
| 12 | 1.19 to 1.34 | 1.05 | 0.23 | 0.997 | Pb 59% |
| 13 | 1.22 to 1.37 | 1.16 | 0.22 | 0.996 | Pb 56% |
| 14 | 1.28 to 1.40 | 1.16 | 0.20 | 0.996 | Pb 50% |
| 15 | 1.32 to 1.45 | 1.16 | 0.20 | 0.996 | Pb 42% |
| 16 | 1.35 to 1.46 | 1.17 | 0.18 | 0.996 | Hg 39% |
| 17 | 1.39 to 1.49 | 1.14 | 0.19 | 0.996 | Hg 41% |
| 18 | 1.41 to 1.52 | 1.16 | 0.20 | 0.995 | Hg 46% |
| 19 | 1.43 to 1.55 | 1.10 | 0.20 | 0.995 | Hg 50% |
| 20 | 1.46 to 1.59 | 1.08 | 0.21 | 0.995 | Hg 54% |
| 21 | 1.50 to 1.61 | 1.10 | 0.21 | 0.995 | Hg 59% |
| 22 | 1.54 to 1.65 | 1.07 | 0.20 | 0.995 | Hg 62% |
| 23 | 1.59 to 1.70 | 1.08 | 0.20 | 0.994 | Hg 66% |
| 24 | 1.62 to 1.75 | 1.13 | 0.18 | 0.994 | Hg 68% |
| 25 | 1.65 to 1.76 | 1.10 | 0.19 | 0.994 | Hg 70% |
| 26 | 1.67 to 1.80 | 1.06 | 0.21 | 0.994 | Hg 70% |
| 27 | 1.71 to 1.85 | 1.04 | 0.18 | 0.993 | Hg 71% |
| 28 | 1.73 to 1.87 | 1.04 | 0.18 | 0.993 | Hg 71% |
| 29 | 1.77 to 1.89 | 1.06 | 0.18 | 0.993 | Hg 74% |
| 30 | 1.79 to 1.92 | 1.04 | 0.19 | 0.993 | Hg 71% |
| 31 | 1.82 to 1.94 | 0.93 | 0.17 | 0.992 | Hg 69% |
| 32 | 1.83 to 1.98 | 0.93 | 0.17 | 0.992 | Hg 62% |
| 33 | 1.90 to 2.10 | 0.83 | 0.19 | 0.992 | Hg 50% |
| 34 | 1.95 to 2.12 | 0.78 | 0.17 | 0.991 | Hg 43% |
| 35 | 2.00 to 2.16 | 0.77 | 0.17 | 0.991 | Hg 46% |
| 36 | 2.03 to 2.22 | 0.78 | 0.18 | 0.990 | Hg 44% |
| 37 | 2.11 to 2.25 | 0.74 | 0.15 | 0.990 | Hg 46% |
| 38 | 2.15 to 2.27 | 0.71 | 0.17 | 0.990 | Hg 44% |
| 39 | 2.18 to 2.32 | 0.73 | 0.17 | 0.989 | Hg 42% |
| 40 | 2.21 to 2.34 | 0.73 | 0.16 | 0.989 | Hg 42% |
| 41 | 2.24 to 2.37 | 0.73 | 0.17 | 0.989 | Hg 41% |
| 42 | 2.28 to 2.39 | 0.67 | 0.12 | 0.988 | Hg 40% |
| 43 | 2.30 to 2.42 | 0.65 | 0.10 | 0.988 | Hg 35% |
| 44 | 2.31 to 2.47 | 0.68 | 0.10 | 0.988 | Hg 36% |
| 45 | 2.35 to 2.51 | 0.76 | 0.11 | 0.987 | Hg 34% |
| 46 | 2.39 to 2.55 | 0.78 | 0.15 | 0.987 | Hg 33% |
| 47 | 2.44 to 2.66 | 0.83 | 0.18 | 0.987 | Ba 39% |
| 48 | 2.48 to 2.72 | 0.85 | 0.17 | 0.986 | Ba 40% |
| 49 | 2.52 to 2.73 | 0.88 | 0.15 | 0.986 | Ba 44% |
| 50 | 2.56 to 2.78 | 0.96 | 0.12 | 0.985 | Ba 47% |
| 51 | 2.59 to 2.81 | 0.99 | 0.11 | 0.984 | Ba 46% |
| 52 | 2.62 to 2.86 | 0.99 | 0.11 | 0.984 | Ba 48% |
| 53 | 2.65 to 2.89 | 0.99 | 0.12 | 0.984 | Ba 47% |
| 54 | 2.70 to 2.94 | 0.95 | 0.14 | 0.983 | Ba 46% |
| 55 | 2.81 to 2.98 | 0.85 | 0.19 | 0.982 | Ba 44% |
| 56 | 2.84 to 3.02 | 0.82 | 0.17 | 0.982 | Ba 42% |
| 57 | 2.93 to 3.06 | 0.70 | 0.15 | 0.981 | Ba 39% |
| 58 | 2.98 to 3.11 | 0.75 | 0.12 | 0.981 | Ba 42% |
| 59 | 3.02 to 3.14 | 0.83 | 0.11 | 0.980 | Ba 42% |
| 60 | 3.05 to 3.18 | 0.87 | 0.12 | 0.979 | Ba 42% |
| 61 | 3.09 to 3.26 | 0.87 | 0.10 | 0.979 | Ba 42% |
| 62 | 3.15 to 3.27 | 0.90 | 0.10 | 0.978 | Ba 41% |
| 63 | 3.18 to 3.32 | 0.91 | 0.10 | 0.978 | Ba 43% |
| 64 | 3.25 to 3.37 | 0.93 | 0.10 | 0.977 | Ba 45% |
| 65 | 3.32 to 3.44 | 0.96 | 0.10 | 0.976 | Ba 43% |
| 66 | 3.37 to 3.48 | 0.98 | 0.13 | 0.975 | Ba 42% |
| 67 | 3.41 to 3.53 | 1.01 | 0.11 | 0.975 | Ba 44% |
| 68 | 3.45 to 3.61 | 1.04 | 0.13 | 0.974 | Ba 42% |
| 69 | 3.49 to 3.65 | 1.02 | 0.10 | 0.973 | Ba 43% |
| 70 | 3.53 to 3.69 | 0.95 | 0.12 | 0.973 | Ba 39% |
| 71 | 3.61 to 3.77 | 0.82 | 0.11 | 0.972 | Sr 36% |
| 72 | 3.64 to 3.85 | 0.82 | 0.10 | 0.971 | Sr 36% |
| 73 | 3.71 to 3.91 | 0.92 | 0.11 | 0.970 | Sr 38% |
| 74 | 3.74 to 3.96 | 0.95 | 0.11 | 0.969 | Sr 40% |
| 75 | 3.80 to 4.01 | 0.97 | 0.07 | 0.968 | Sr 41% |
| 76 | 3.96 to 4.09 | 1.02 | 0.11 | 0.966 | Sr 53% |
| 77 | 4.06 to 4.20 | 0.98 | 0.08 | 0.965 | Sr 57% |
| 78 | 4.12 to 4.30 | 0.99 | 0.09 | 0.963 | Sr 60% |
| 79 | 4.18 to 4.38 | 0.98 | 0.12 | 0.962 | Sr 53% |
| 80 | 4.23 to 4.44 | 1.06 | 0.12 | 0.961 | Sr 50% |
| 81 | 4.36 to 4.51 | 1.13 | 0.12 | 0.959 | Sr 55% |
| 82 | 4.40 to 4.57 | 1.20 | 0.12 | 0.958 | Sr 56% |
| 83 | 4.48 to 4.60 | 1.19 | 0.09 | 0.957 | Sr 55% |
| 84 | 4.54 to 4.70 | 1.14 | 0.18 | 0.956 | Sr 55% |
| 85 | 4.57 to 4.82 | 1.18 | 0.09 | 0.955 | Sr 56% |
| 86 | 4.62 to 4.88 | 1.04 | 0.11 | 0.954 | Sr 54% |
| 87 | 4.69 to 4.90 | 1.09 | 0.08 | 0.952 | Sr 56% |
| 88 | 4.73 to 5.00 | 1.11 | 0.05 | 0.951 | Sr 57% |
| 89 | 4.85 to 5.06 | 1.18 | 0.10 | 0.949 | Sr 57% |
| 90 | 4.91 to 5.12 | 1.06 | 0.12 | 0.948 | Sr 62% |
| 91 | 4.96 to 5.15 | 0.97 | 0.15 | 0.947 | Sr 63% |
| 92 | 4.98 to 5.22 | 1.15 | 0.21 | 0.946 | Sr 68% |
| 93 | 5.08 to 5.28 | 1.19 | 0.16 | 0.945 | Sr 69% |
| 94 | 5.12 to 5.31 | 1.19 | 0.12 | 0.944 | Sr 69% |
| 95 | 5.17 to 5.34 | 1.09 | 0.13 | 0.943 | Sr 68% |
| 96 | 5.22 to 5.38 | 1.10 | 0.19 | 0.942 | Sr 69% |
| 97 | 6.14 to 6.34 | 2.13 | 0.09 | 0.921 | O 89% |
| 98 | 6.28 to 6.45 | 2.01 | 0.09 | 0.918 | O 91% |
| 99 | 6.39 to 6.51 | 2.08 | 0.08 | 0.916 | O 91% |
| 100 | 6.47 to 6.57 | 1.99 | 0.07 | 0.914 | O 91% |
| 101 | 6.52 to 6.66 | 1.94 | 0.11 | 0.912 | O 91% |
| 102 | 6.60 to 6.70 | 1.83 | 0.11 | 0.911 | O 92% |
| 103 | 6.65 to 6.80 | 1.84 | 0.11 | 0.909 | O 92% |
| 104 | 6.70 to 6.89 | 1.88 | 0.11 | 0.907 | O 92% |
| 105 | 6.74 to 6.94 | 1.89 | 0.10 | 0.906 | O 93% |
| 106 | 6.87 to 7.10 | 1.82 | 0.14 | 0.902 | O 93% |
| 107 | 6.95 to 7.15 | 1.71 | 0.16 | 0.900 | O 94% |
| 108 | 7.02 to 7.22 | 1.58 | 0.11 | 0.898 | O 93% |
| 109 | 7.13 to 7.25 | 1.50 | 0.11 | 0.896 | O 93% |
| 110 | 7.17 to 7.30 | 1.46 | 0.11 | 0.895 | O 93% |
| 111 | 7.24 to 7.36 | 1.56 | 0.09 | 0.894 | O 93% |
| 112 | 7.29 to 7.42 | 1.56 | 0.06 | 0.892 | O 94% |
| 113 | 7.33 to 7.47 | 1.50 | 0.10 | 0.891 | O 95% |
| 114 | 7.40 to 7.51 | 1.51 | 0.08 | 0.889 | O 95% |
| 115 | 7.47 to 7.58 | 1.53 | 0.13 | 0.888 | O 95% |
| 116 | 7.52 to 7.65 | 1.49 | 0.09 | 0.886 | O 96% |
| 117 | 7.57 to 7.69 | 1.49 | 0.10 | 0.885 | O 96% |
| 118 | 7.60 to 7.77 | 1.42 | 0.08 | 0.883 | O 96% |
| 119 | 7.68 to 7.85 | 1.40 | 0.17 | 0.881 | O 96% |
| 120 | 7.77 to 7.99 | 1.20 | 0.24 | 0.878 | O 95% |
| 121 | 7.86 to 8.04 | 0.91 | 0.16 | 0.875 | O 95% |
| 122 | 7.94 to 8.10 | 0.84 | 0.18 | 0.873 | O 95% |
| 123 | 8.02 to 8.15 | 0.76 | 0.11 | 0.871 | O 95% |
| 124 | 8.06 to 8.21 | 0.69 | 0.11 | 0.870 | O 95% |
| 125 | 8.14 to 8.26 | 0.73 | 0.10 | 0.868 | O 95% |
| 126 | 8.18 to 8.32 | 0.69 | 0.10 | 0.867 | O 95% |
| 127 | 8.23 to 8.41 | 0.69 | 0.12 | 0.865 | O 95% |
| 128 | 8.29 to 8.47 | 0.69 | 0.10 | 0.863 | O 94% |
| 129 | 8.32 to 8.52 | 0.68 | 0.06 | 0.862 | O 94% |
| 130 | 8.39 to 8.57 | 0.70 | 0.07 | 0.860 | O 95% |
| 131 | 8.44 to 8.62 | 0.69 | 0.06 | 0.858 | O 95% |
| 132 | 8.51 to 8.66 | 0.72 | 0.06 | 0.857 | O 95% |
| 133 | 8.56 to 8.72 | 0.70 | 0.06 | 0.855 | O 95% |
| 134 | 8.60 to 8.76 | 0.66 | 0.07 | 0.854 | O 95% |
| 135 | 8.67 to 8.85 | 0.64 | 0.06 | 0.852 | O 95% |
| 136 | 8.78 to 8.94 | 0.59 | 0.06 | 0.849 | O 95% |
| 137 | 8.89 to 9.09 | 0.28 | 0.11 | 0.843 | O 95% |
| 138 | 9.03 to 9.12 | 0.25 | 0.05 | 0.841 | O 95% |
| 139 | 9.07 to 9.21 | 0.27 | 0.04 | 0.840 | O 95% |
| 140 | 9.11 to 9.26 | 0.26 | 0.05 | 0.839 | O 95% |
| 141 | 9.18 to 9.29 | 0.22 | 0.05 | 0.837 | O 95% |
| 142 | 9.23 to 9.35 | 0.24 | 0.09 | 0.835 | O 95% |
| 143 | 9.30 to 9.45 | 0.28 | 0.08 | 0.833 | O 95% |
| 144 | 9.37 to 9.52 | 0.38 | 0.15 | 0.829 | O 95% |
| 145 | 9.43 to 9.76 | 0.57 | 0.23 | 0.826 | O 95% |
| 146 | 9.52 to 10.04 | 0.54 | 0.12 | 0.821 | O 95% |
| 147 | 9.69 to 10.14 | 0.63 | 0.10 | 0.815 | O 95% |
| 148 | 9.84 to 10.32 | 0.60 | 0.19 | 0.810 | O 95% |
| 149 | 10.10 to 10.53 | 0.28 | 0.17 | 0.802 | O 94% |
| 150 | 10.31 to 10.61 | 0.35 | 0.12 | 0.797 | O 95% |
| 151 | 10.41 to 10.73 | 0.41 | 0.13 | 0.793 | O 95% |
| 152 | 10.53 to 10.79 | 0.47 | 0.16 | 0.789 | O 95% |
| 153 | 10.59 to 10.85 | 0.60 | 0.15 | 0.786 | O 96% |
| 154 | 10.74 to 10.97 | 0.64 | 0.11 | 0.784 | O 96% |
| 155 | 10.86 to 11.00 | 0.68 | 0.07 | 0.780 | O 96% |
| 156 | 10.95 to 11.12 | 0.70 | 0.06 | 0.777 | O 96% |
| 157 | 11.02 to 11.24 | 0.71 | 0.07 | 0.774 | O 96% |
| 158 | 11.13 to 11.33 | 0.68 | 0.06 | 0.770 | O 96% |
| 159 | 11.22 to 11.51 | 0.62 | 0.17 | 0.765 | O 95% |
| 160 | 11.35 to 11.64 | 0.49 | 0.17 | 0.760 | O 96% |
| 161 | 11.61 to 11.83 | 0.20 | 0.17 | 0.752 | O 97% |
| 162 | 11.71 to 11.91 | 0.17 | 0.11 | 0.749 | O 97% |
| 163 | 11.79 to 12.03 | 0.15 | 0.08 | 0.746 | O 97% |
| 164 | 11.85 to 12.17 | 0.13 | 0.06 | 0.744 | O 97% |
| 165 | 11.96 to 12.72 | 0.32 | 0.17 | 0.729 | O 94% |
| 166 | 12.13 to 13.03 | 0.24 | 0.13 | 0.723 | O 94% |
| 167 | 12.16 to 13.20 | 0.22 | 0.12 | 0.718 | O 94% |
| 168 | 12.27 to 14.05 | 0.23 | 0.13 | 0.704 | O 93% |
| 169 | 15.91 to 16.10 | 0.74 | 0.01 | 0.596 | O 95% |
| 170 | 15.98 to 16.23 | 0.77 | 0.02 | 0.592 | O 95% |
| 171 | 16.15 to 16.36 | 0.76 | 0.02 | 0.587 | O 95% |
| 172 | 16.23 to 16.54 | 0.72 | 0.05 | 0.581 | O 95% |
| 173 | 16.44 to 16.60 | 0.65 | 0.03 | 0.577 | O 95% |
| 174 | 16.52 to 16.69 | 0.63 | 0.02 | 0.573 | O 95% |
| 175 | 16.64 to 16.85 | 0.63 | 0.03 | 0.569 | O 95% |
| 176 | 16.76 to 16.89 | 0.63 | 0.02 | 0.565 | O 96% |
| 177 | 16.86 to 16.99 | 0.62 | 0.04 | 0.562 | O 97% |
| 178 | 17.00 to 17.09 | 0.62 | 0.04 | 0.557 | O 97% |
| 179 | 17.03 to 17.16 | 0.64 | 0.04 | 0.556 | O 97% |
| 180 | 17.08 to 17.20 | 0.66 | 0.04 | 0.554 | O 97% |
| 181 | 17.14 to 17.27 | 0.67 | 0.04 | 0.551 | O 96% |
| 182 | 17.19 to 17.38 | 0.67 | 0.04 | 0.549 | O 96% |
| 183 | 17.26 to 17.46 | 0.66 | 0.04 | 0.546 | O 96% |
| 184 | 17.33 to 17.74 | 0.62 | 0.02 | 0.540 | O 95% |
| 185 | 18.21 to 18.33 | 0.86 | 0.01 | 0.513 | O 92% |
| 186 | 18.31 to 18.46 | 0.85 | 0.01 | 0.509 | O 92% |
| 187 | 18.40 to 18.51 | 0.85 | 0.01 | 0.507 | O 93% |
| 188 | 18.45 to 18.65 | 0.84 | 0.01 | 0.503 | O 93% |
| 189 | 18.60 to 19.01 | 0.80 | 0.01 | 0.497 | O 92% |
| 190 | 18.66 to 19.34 | 0.79 | 0.02 | 0.491 | O 92% |
| 191 | 18.81 to 19.90 | 0.77 | 0.02 | 0.484 | O 91% |
| 192 | 18.92 to 20.17 | 0.76 | 0.02 | 0.476 | O 92% |

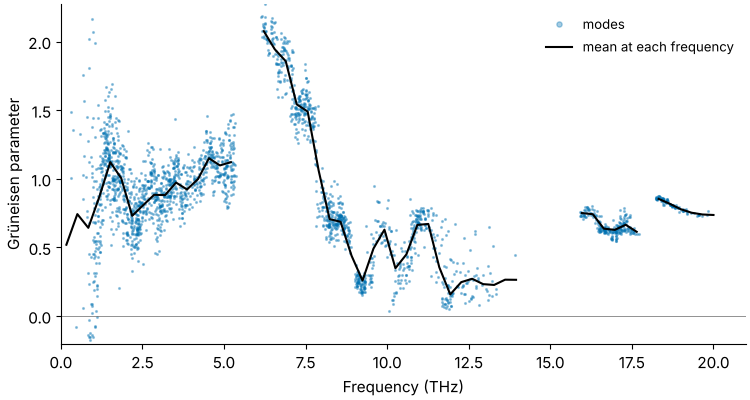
The volume Grüneisen parameters of 2,500 modes of S6 picked at random from the mesh, of which 10 lie outside the plot. A positive one softens as the crystal swells. Modes with a negative one hold 0.7% of the heat capacity at 300 K.

#### Expansion to first order

Warming at a fixed cell builds up a thermal pressure, positive in compression, whose slope with temperature is Σ c·γᵢ/V over the modes, where c is a mode's heat capacity. Letting the cell yield turns that into α = S·Σ c·γ/V. At 300 K, Cv = 2.6206 k per atom and V = 19.704 Å³ per atom, so Cv/V = 1.8363 MPa/K.

| Direction | γ, weighted by heat capacity | Thermal pressure's slope (MPa/K) | α (10⁻⁶/K) |
| --- | --- | --- | --- |
| xx | 0.735 | 1.349 | 10.16 |
| yy | 1.066 | 1.957 | 9.06 |
| zz | 0.957 | 1.758 | 16.94 |
| yz | 0.016 | 0.030 | 11.09 |
| xz | 0.116 | 0.214 | 0.27 |
| xy | −0.157 | −0.289 | 3.14 |

The first three add up to a volume coefficient of 36.2×10⁻⁶/K, and the shears are engineering strains. The tensor's principal values are 5.8, 10.5, 19.9×10⁻⁶/K. Zero-point motion alone swells the static cell by 0.47% in volume. The heat capacity at constant pressure adds T·V·α·C·α, which is 0.0260 k per atom at 300 K.

| T (K) | γ = αBV/Cv | α along a (10⁻⁶/K) | along b | along c | α volume | Volume over the static one (%) | Cp (J/(K mol of atoms)) |
| --- | --- | --- | --- | --- | --- | --- | --- |
| 30 | 0.937 | 1.97 | 1.24 | 3.34 | 8.77 | 0.478 | 4.205 |
| 40 | 0.913 | 3.01 | 1.87 | 4.60 | 12.16 | 0.489 | 5.979 |
| 50 | 0.901 | 4.00 | 2.47 | 5.63 | 15.09 | 0.503 | 7.517 |
| 75 | 0.886 | 6.11 | 3.82 | 7.52 | 21.08 | 0.548 | 10.701 |
| 100 | 0.864 | 7.57 | 4.94 | 8.74 | 25.47 | 0.607 | 13.254 |
| 125 | 0.840 | 8.51 | 5.84 | 9.53 | 28.56 | 0.674 | 15.308 |
| 150 | 0.818 | 9.11 | 6.58 | 10.05 | 30.76 | 0.749 | 16.955 |
| 200 | 0.783 | 9.74 | 7.68 | 10.69 | 33.55 | 0.910 | 19.350 |
| 250 | 0.760 | 10.02 | 8.43 | 11.06 | 35.16 | 1.082 | 20.931 |
| 300 | 0.745 | 10.16 | 8.96 | 11.29 | 36.16 | 1.261 | 22.005 |
| 350 | 0.735 | 10.23 | 9.33 | 11.44 | 36.82 | 1.443 | 22.760 |
| 400 | 0.727 | 10.28 | 9.59 | 11.55 | 37.27 | 1.629 | 23.310 |
| 450 | 0.722 | 10.30 | 9.79 | 11.62 | 37.60 | 1.816 | 23.724 |
| 500 | 0.718 | 10.32 | 9.94 | 11.68 | 37.84 | 2.004 | 24.045 |
| 600 | 0.713 | 10.34 | 10.14 | 11.76 | 38.16 | 2.385 | 24.511 |
| 700 | 0.710 | 10.35 | 10.27 | 11.81 | 38.36 | 2.767 | 24.837 |
| 800 | 0.708 | 10.36 | 10.36 | 11.84 | 38.49 | 3.152 | 25.084 |
| 900 | 0.706 | 10.37 | 10.42 | 11.86 | 38.58 | 3.537 | 25.283 |
| 1000 | 0.705 | 10.37 | 10.46 | 11.88 | 38.65 | 3.923 | 25.451 |

Under 30 K the mesh is too coarse for the few modes that count.

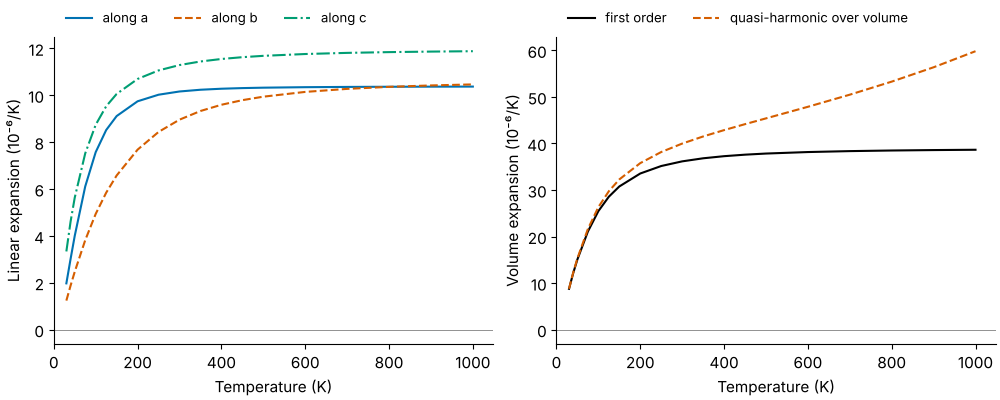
The coefficients of thermal expansion of S6, along the conventional cell's axes to first order (left) and of its volume (right). The quasi-harmonic curve ends where its least free energy leaves the volumes in the fit, or at 1,000 K.

#### The quasi-harmonic approximation over volume

At each of these volumes the cell's shape and the atoms were relaxed in the static potential, and the phonons were calculated again. Energies are in meV per atom, the static one being measured from the static minimum.

| Change (%) | Volume (Å³/atom) | Static energy | Static pressure (GPa) | Lowest mode (THz) | Mean (THz) | Phonons' free energy at 0 K | 300 K | 600 K | 900 K | In the fit |
| --- | --- | --- | --- | --- | --- | --- | --- | --- | --- | --- |
| −3.5 | 19.014 | 2.98 | 1.409 | 0.13 | 7.052 | 43.75 | −8.38 | −133.24 | −296.78 | yes |
| −2.0 | 19.310 | 0.96 | 0.786 | 0.12 | 7.007 | 43.47 | −9.15 | −134.70 | −298.95 | yes |
| −1.0 | 19.507 | 0.24 | 0.386 | 0.13 | 6.974 | 43.26 | −9.68 | −135.71 | −300.45 | yes |
| 0.0 | 19.704 | 0.00 | 0.000 | 0.13 | 6.939 | 43.05 | −10.25 | −136.79 | −302.04 | yes |
| 1.0 | 19.901 | 0.23 | −0.370 | 0.13 | 6.904 | 42.83 | −10.85 | −137.92 | −303.72 | yes |
| 2.0 | 20.098 | 0.90 | −0.724 | 0.12 | 6.867 | 42.60 | −11.46 | −139.08 | −305.45 | yes |
| 3.5 | 20.394 | 2.70 | −1.222 | 0.12 | 6.813 | 42.26 | −12.38 | −140.81 | −308.01 | yes |
| 5.0 | 20.689 | 5.39 | −1.683 | 0.12 | 6.758 | 41.93 | −13.33 | −142.62 | −310.70 | yes |
| 7.0 | 21.083 | 10.22 | −2.233 | 0.11 | 6.688 | 41.49 | −14.61 | −145.06 | −314.33 | yes |
| 9.5 | 21.576 | 18.03 | −2.834 | 0.10 | 6.600 | 40.94 | −16.35 | −148.38 | −319.26 | yes |

The static energy is fitted by a third-order Birch–Murnaghan curve, which gives the calculated pressures within 0.04 GPa, and the phonons' free energy by a parabola, which misses it at 300 K by at most 0.025 meV per atom. Their sum F is least at the equilibrium volume. There B = V·∂²F/∂V², α = (∂s/∂V)/B with s the entropy, and Cp = Cv + T·V·B·α².

| T (K) | Volume (Å³/atom) | B (GPa) | α volume (10⁻⁶/K) | The same to first order | Cp (J/(K mol of atoms)) |
| --- | --- | --- | --- | --- | --- |
| 0 | 19.7924 | 36.9 | 0.0 | 0.0 | 0.000 |
| 50 | 19.7988 | 36.8 | 15.3 | 15.1 | 7.548 |
| 75 | 19.8084 | 36.6 | 21.6 | 21.1 | 10.740 |
| 100 | 19.8199 | 36.5 | 26.3 | 25.5 | 13.294 |
| 125 | 19.8340 | 36.3 | 29.7 | 28.6 | 15.345 |
| 150 | 19.8494 | 36.1 | 32.3 | 30.8 | 16.988 |
| 200 | 19.8833 | 35.6 | 35.8 | 33.5 | 19.374 |
| 250 | 19.9205 | 35.1 | 38.2 | 35.2 | 20.948 |
| 300 | 19.9589 | 34.6 | 40.0 | 36.2 | 22.018 |
| 350 | 19.9999 | 34.2 | 41.5 | 36.8 | 22.771 |
| 400 | 20.0421 | 33.6 | 42.9 | 37.3 | 23.322 |
| 450 | 20.0857 | 33.1 | 44.2 | 37.6 | 23.740 |
| 500 | 20.1305 | 32.6 | 45.4 | 37.8 | 24.069 |
| 600 | 20.2246 | 31.5 | 47.9 | 38.2 | 24.561 |
| 700 | 20.3245 | 30.4 | 50.5 | 38.4 | 24.931 |
| 800 | 20.4302 | 29.3 | 53.3 | 38.5 | 25.241 |
| 900 | 20.5423 | 28.2 | 56.4 | 38.6 | 25.526 |
| 1000 | 20.6620 | 27.0 | 59.8 | 38.7 | 25.809 |

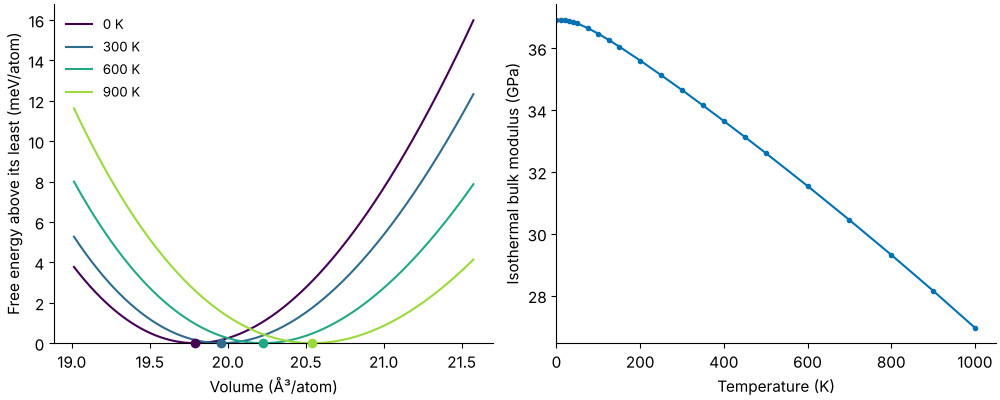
The fitted quasi-harmonic free energy of S6 against volume, each curve measured from its own lowest value, with a dot on each minimum that lies inside the range (left). The bulk modulus is the curvature at the minimum (right).

#### Error bars

The first-order calculation was repeated with a supercell of 896 atoms, a mesh of 6×4×4 and strains of ±1.0%. Its lowest mode is 0.13 THz. At 300 K the two runs give the following.

| Run | α along a (10⁻⁶/K) | along b | along c | α volume | γ = αBV/Cv | Static B (GPa) | Cp (J/(K mol of atoms)) | Entropy (J/(K mol of atoms)) |
| --- | --- | --- | --- | --- | --- | --- | --- | --- |
| Main | 10.16 | 8.96 | 11.29 | 36.16 | 0.74 | 37.82 | 22.01 | 31.90 |
| Repeated | 9.72 | 8.78 | 11.18 | 35.53 | 0.73 | 37.83 | 22.00 | 31.91 |

The fit over volume was repeated without an outer volume.

| Fit | B (GPa) | α volume (10⁻⁶/K) |
| --- | --- | --- |
| All volumes | 34.65 | 39.98 |
| Without the smallest | 35.02 | 39.73 |
| Without the largest | 34.65 | 39.97 |

| Value | Source | Arithmetic | Change |
| --- | --- | --- | --- |
| Volume expansion, first order (10⁻⁶/K) | supercell, mesh and strain | 35.53 − 36.16 | −0.63 |
| Volume expansion, first order (10⁻⁶/K) | the two theories | 39.98 − 36.16 | 3.82 |
| Volume expansion, quasi-harmonic over volume (10⁻⁶/K) | the two theories | 36.16 − 39.98 | −3.82 |
| Volume expansion, quasi-harmonic over volume (10⁻⁶/K) | the fit's range | 39.73 − 39.98 | −0.25 |
| Grüneisen parameter, αBV/Cv | supercell, mesh and strain | 0.73 − 0.74 | −0.01 |
| Grüneisen parameter, αBV/Cv | the two theories | 3.82 × 0.0206, which is BV/Cv in 10⁶ K | 0.08 |
| Cp (J/(K mol of atoms)) | supercell, mesh and strain | 22.00 − 22.01 | −0.01 |
| Cp (J/(K mol of atoms)) | the expansion's bar | 2 × 3.87/36.16 × 0.22, which is Cp − Cv | 0.05 |
| Vibrational entropy (J/(K mol of atoms)) | supercell, mesh and strain | 31.91 − 31.90 | 0.01 |
| Static bulk modulus (GPa) | supercell, mesh and strain | 37.83 − 37.82 | 0.01 |
| Bulk modulus, quasi-harmonic over volume (GPa) | the fit's range | 35.02 − 34.65 | 0.37 |

A value's bar is the root of the sum of the squares of its changes, and at least one in the last place that is printed.

### The polymorph's values

| At 300 K | Value | Error bar | The bar covers |
| --- | --- | --- | --- |
| Volume expansion, first order (10⁻⁶/K) | 36.2 | ±3.9 | supercell, mesh and strain; the two theories |
| Volume expansion, quasi-harmonic over volume (10⁻⁶/K) | 40.0 | ±3.8 | the two theories; the fit's range |
| Grüneisen parameter, αBV/Cv | 0.74 | ±0.08 | supercell, mesh and strain; the two theories |
| Cp (J/(K mol of atoms)) | 22.01 | ±0.05 | supercell, mesh and strain; the expansion's bar |
| Vibrational entropy (J/(K mol of atoms)) | 31.90 | ±0.01 | supercell, mesh and strain |
| Static bulk modulus (GPa) | 37.8 | ±0.1 | supercell, mesh and strain |
| Bulk modulus, quasi-harmonic over volume (GPa) | 34.6 | ±0.4 | the fit's range |
| Cp (J/(g K)) | 0.253 | ±0.001 | supercell, mesh and strain; the expansion's bar |
| Debye temperature of the hot limit, from the mean square frequency (K) | 534 | not calculated | nothing |

The linear expansion of S6 at 300 K, to first order and in 10⁻⁶/K, is:

| Run | Along a | Along b | Along c | Least principal value | Middle | Greatest |
| --- | --- | --- | --- | --- | --- | --- |
| Main | 10.2 | 9.0 | 11.3 | 5.8 | 10.5 | 19.9 |
| Repeated with other settings | 9.7 | 8.8 | 11.2 | 5.8 | 9.8 | 19.9 |

No bar covers anharmonicity beyond the quasi-harmonic level or the functional's error. No separate long-range electric term is added to the phonons, so the splitting of longitudinal from transverse optical modes is missing at Γ and rough near it. Values above room temperature assume that the phase survives.

## Thermal conductivity of the lattice of polymorph S6

The phonons here are calculated in the learned interatomic potential that was used for the structure search.

Phonons carry heat in two ways. Each mode travels as a particle until it is scattered, which gives κ = Σ c·v·v·τ/V from its heat capacity c, group velocity v and lifetime τ. Where branches lie closer together than their widths, heat also passes between them like a wave. That second part, the coherence, comes from the terms of the Green–Kubo formula that join two different branches at one wave vector, each weighted by a Lorentzian of their difference in frequency with the sum of their widths. It is negligible in simple crystals, but its share grows with temperature, and it can dominate in large or soft cells. Both need the modes' widths, and so the cubic part of the energy.

### Polymorph S6

The structure (64 atoms in the primitive cell) is at rest in the potential, and its harmonic constants come from a supercell of 2048 atoms.

#### How anharmonic it is

Six supercells were drawn at each temperature from the harmonic phonons' own distribution of displacements, with zero-point motion and without modes under 0.3 THz. The measure is the rms of the force that the harmonic constants miss, over the rms of the whole force. The test's supercell is smaller than the phonons', and has harmonic constants of its own. Perturbation theory is taken here to be rough where that passes 0.4.

| T (K) | All atoms | O | Sr | Ba | Hg | Pb |
| --- | --- | --- | --- | --- | --- | --- |
| 100 | 0.173 | 0.169 | 0.193 | 0.176 | 0.169 | 0.185 |
| 300 | 0.252 | 0.253 | 0.297 | 0.245 | 0.207 | 0.275 |
| 600 | 0.329 | 0.339 | 0.368 | 0.326 | 0.259 | 0.344 |

#### Third-order force constants

Each atom of the primitive cell was moved by ±0.03 Å along each axis, together with each atom within 5.79 Å of it, in a supercell of 128 atoms. That took 93,528 supercells. From the force F on a third atom, Φ = −[F(+,+) − F(+,−) − F(−,+) + F(−,−)]/(4h²), where h is the step. The constants were kept for the 51,244 ordered sets of three atoms, the first in the primitive cell, that all lie within that range of one another. They should not depend on the order of the three, and averaging over the orders changed them by 0.86%. They should also sum to zero over any one atom, since moving the whole crystal costs nothing. The cut-off breaks that rule slightly, and restoring it changed them by 0.79%.

#### Widths

A mode decays into two others, or merges with one, at a rate given by the golden rule, and its width is that rate over 2π. The sum runs over a mesh of 54 wave vectors, of which 28 are distinct, with tetrahedra for the conservation of energy. Natural isotopes add a width that doesn't depend on temperature. Widths here are full widths in THz, and a lifetime is τ = 1/(2π × width). These are the optical modes at Γ. The rule fails for a mode that is wider than its frequency, and overstates the isotopes' width in a flat branch. No separate long-range electric term is added to the phonons, so the splitting of longitudinal from transverse optical modes is missing at Γ and rough near it.

| Mode | THz | Width at 100 K | 300 K | 600 K | From isotopes | Lifetime at 300 K (ps) |
| --- | --- | --- | --- | --- | --- | --- |
| 4 | 0.97 | 0.0029 | 0.0118 | 0.0246 | 0.0000 | 13.5 |
| 5 | 1.01 | 0.0035 | 0.0132 | 0.0272 | 0.0000 | 12.1 |
| 6 | 1.03 | 0.0027 | 0.0104 | 0.0216 | 0.0000 | 15.2 |
| 7 | 1.06 | 0.0030 | 0.0116 | 0.0241 | 0.0000 | 13.7 |
| 8 | 1.09 | 0.0029 | 0.0116 | 0.0242 | 0.0000 | 13.6 |
| 9 | 1.10 | 0.0030 | 0.0116 | 0.0241 | 0.0000 | 13.7 |
| 10 | 1.13 | 0.0029 | 0.0111 | 0.0229 | 0.0000 | 14.3 |
| 11 | 1.17 | 0.0029 | 0.0112 | 0.0233 | 0.0000 | 14.1 |
| 12 | 1.22 | 0.0024 | 0.0092 | 0.0193 | 0.0001 | 17.1 |
| 13 | 1.28 | 0.0045 | 0.0168 | 0.0345 | 0.0000 | 9.47 |
| 14 | 1.32 | 0.0033 | 0.0127 | 0.0262 | 0.0000 | 12.5 |
| 15 | 1.34 | 0.0027 | 0.0111 | 0.0230 | 0.0001 | 14.3 |
| 16 | 1.39 | 0.0044 | 0.0167 | 0.0346 | 0.0001 | 9.48 |
| 17 | 1.40 | 0.0037 | 0.0141 | 0.0291 | 0.0001 | 11.2 |
| 18 | 1.44 | 0.0043 | 0.0161 | 0.0332 | 0.0001 | 9.85 |
| 19 | 1.47 | 0.0034 | 0.0146 | 0.0308 | 0.0001 | 10.8 |
| 20 | 1.49 | 0.0043 | 0.0162 | 0.0335 | 0.0001 | 9.75 |
| 21 | 1.52 | 0.0042 | 0.0162 | 0.0335 | 0.0003 | 9.62 |
| 22 | 1.60 | 0.0040 | 0.0147 | 0.0302 | 0.0003 | 10.6 |
| 23 | 1.63 | 0.0046 | 0.0181 | 0.0375 | 0.0003 | 8.66 |
| 24 | 1.66 | 0.0033 | 0.0122 | 0.0253 | 0.0003 | 12.7 |
| 25 | 1.68 | 0.0051 | 0.0199 | 0.0412 | 0.0003 | 7.86 |
| 26 | 1.76 | 0.0046 | 0.0191 | 0.0399 | 0.0002 | 8.22 |
| 27 | 1.78 | 0.0046 | 0.0183 | 0.0379 | 0.0003 | 8.56 |
| 28 | 1.82 | 0.0055 | 0.0227 | 0.0473 | 0.0002 | 6.94 |
| 29 | 1.82 | 0.0054 | 0.0215 | 0.0447 | 0.0003 | 7.28 |
| 30 | 1.86 | 0.0057 | 0.0224 | 0.0464 | 0.0002 | 7.03 |
| 31 | 1.88 | 0.0060 | 0.0235 | 0.0487 | 0.0003 | 6.67 |
| 32 | 1.90 | 0.0045 | 0.0178 | 0.0368 | 0.0006 | 8.64 |
| 33 | 1.97 | 0.0062 | 0.0246 | 0.0510 | 0.0001 | 6.45 |
| 34 | 2.02 | 0.0060 | 0.0233 | 0.0482 | 0.0001 | 6.82 |
| 35 | 2.08 | 0.0063 | 0.0247 | 0.0512 | 0.0002 | 6.38 |
| 36 | 2.15 | 0.0047 | 0.0175 | 0.0361 | 0.0003 | 8.98 |
| 37 | 2.15 | 0.0052 | 0.0212 | 0.0440 | 0.0001 | 7.46 |
| 38 | 2.18 | 0.0080 | 0.0303 | 0.0627 | 0.0002 | 5.21 |
| 39 | 2.21 | 0.0086 | 0.0323 | 0.0667 | 0.0002 | 4.90 |
| 40 | 2.25 | 0.0089 | 0.0319 | 0.0656 | 0.0001 | 4.96 |
| 41 | 2.27 | 0.0067 | 0.0256 | 0.0528 | 0.0003 | 6.15 |
| 42 | 2.33 | 0.0071 | 0.0266 | 0.0548 | 0.0005 | 5.88 |
| 43 | 2.34 | 0.0063 | 0.0244 | 0.0505 | 0.0003 | 6.44 |
| 44 | 2.36 | 0.0078 | 0.0280 | 0.0575 | 0.0002 | 5.63 |
| 45 | 2.37 | 0.0076 | 0.0276 | 0.0567 | 0.0002 | 5.72 |
| 46 | 2.44 | 0.0110 | 0.0416 | 0.0858 | 0.0002 | 3.80 |
| 47 | 2.46 | 0.0079 | 0.0294 | 0.0606 | 0.0003 | 5.36 |
| 48 | 2.50 | 0.0087 | 0.0318 | 0.0653 | 0.0002 | 4.98 |
| 49 | 2.57 | 0.0108 | 0.0402 | 0.0828 | 0.0003 | 3.93 |
| 50 | 2.63 | 0.0122 | 0.0453 | 0.0935 | 0.0002 | 3.50 |
| 51 | 2.66 | 0.0079 | 0.0310 | 0.0645 | 0.0001 | 5.11 |
| 52 | 2.66 | 0.0090 | 0.0337 | 0.0696 | 0.0002 | 4.70 |
| 53 | 2.68 | 0.0101 | 0.0386 | 0.0798 | 0.0002 | 4.11 |
| 54 | 2.75 | 0.0126 | 0.0478 | 0.0988 | 0.0003 | 3.31 |
| 55 | 2.87 | 0.0104 | 0.0377 | 0.0778 | 0.0002 | 4.20 |
| 56 | 2.93 | 0.0103 | 0.0384 | 0.0792 | 0.0003 | 4.12 |
| 57 | 2.95 | 0.0090 | 0.0336 | 0.0694 | 0.0002 | 4.71 |
| 58 | 3.04 | 0.0141 | 0.0521 | 0.1073 | 0.0002 | 3.04 |
| 59 | 3.13 | 0.0139 | 0.0514 | 0.1060 | 0.0003 | 3.08 |
| 60 | 3.16 | 0.0161 | 0.0603 | 0.1243 | 0.0004 | 2.62 |
| 61 | 3.19 | 0.0159 | 0.0628 | 0.1302 | 0.0003 | 2.52 |
| 62 | 3.20 | 0.0126 | 0.0484 | 0.1003 | 0.0007 | 3.24 |
| 63 | 3.24 | 0.0159 | 0.0615 | 0.1274 | 0.0002 | 2.58 |
| 64 | 3.28 | 0.0131 | 0.0519 | 0.1079 | 0.0004 | 3.05 |
| 65 | 3.35 | 0.0162 | 0.0610 | 0.1262 | 0.0005 | 2.59 |
| 66 | 3.42 | 0.0162 | 0.0649 | 0.1354 | 0.0005 | 2.43 |
| 67 | 3.47 | 0.0163 | 0.0619 | 0.1282 | 0.0009 | 2.53 |
| 68 | 3.60 | 0.0196 | 0.0804 | 0.1681 | 0.0004 | 1.97 |
| 69 | 3.65 | 0.0146 | 0.0557 | 0.1151 | 0.0003 | 2.84 |
| 70 | 3.69 | 0.0189 | 0.0725 | 0.1500 | 0.0003 | 2.19 |
| 71 | 3.75 | 0.0162 | 0.0636 | 0.1320 | 0.0004 | 2.49 |
| 72 | 3.79 | 0.0218 | 0.0808 | 0.1664 | 0.0003 | 1.96 |
| 73 | 3.81 | 0.0208 | 0.0794 | 0.1644 | 0.0003 | 2.00 |
| 74 | 3.87 | 0.0125 | 0.0493 | 0.1028 | 0.0002 | 3.21 |
| 75 | 3.94 | 0.0191 | 0.0751 | 0.1560 | 0.0002 | 2.11 |
| 76 | 4.04 | 0.0201 | 0.0784 | 0.1628 | 0.0010 | 2.00 |
| 77 | 4.07 | 0.0205 | 0.0791 | 0.1636 | 0.0006 | 2.00 |
| 78 | 4.17 | 0.0209 | 0.0861 | 0.1799 | 0.0008 | 1.83 |
| 79 | 4.22 | 0.0258 | 0.0955 | 0.1964 | 0.0007 | 1.66 |
| 80 | 4.32 | 0.0259 | 0.0957 | 0.1969 | 0.0004 | 1.66 |
| 81 | 4.40 | 0.0274 | 0.1022 | 0.2102 | 0.0006 | 1.55 |
| 82 | 4.48 | 0.0290 | 0.1029 | 0.2106 | 0.0007 | 1.54 |
| 83 | 4.52 | 0.0263 | 0.0956 | 0.1961 | 0.0007 | 1.65 |
| 84 | 4.66 | 0.0182 | 0.0685 | 0.1414 | 0.0007 | 2.30 |
| 85 | 4.73 | 0.0448 | 0.1610 | 0.3292 | 0.0007 | 0.985 |
| 86 | 4.75 | 0.0311 | 0.1075 | 0.2196 | 0.0017 | 1.46 |
| 87 | 4.89 | 0.0278 | 0.1005 | 0.2059 | 0.0004 | 1.58 |
| 88 | 4.95 | 0.0348 | 0.1238 | 0.2533 | 0.0014 | 1.27 |
| 89 | 4.99 | 0.0232 | 0.0847 | 0.1741 | 0.0014 | 1.85 |
| 90 | 5.04 | 0.0328 | 0.1151 | 0.2355 | 0.0030 | 1.35 |
| 91 | 5.10 | 0.0213 | 0.0772 | 0.1587 | 0.0018 | 2.02 |
| 92 | 5.18 | 0.0370 | 0.1310 | 0.2680 | 0.0019 | 1.20 |
| 93 | 5.21 | 0.0369 | 0.1288 | 0.2635 | 0.0044 | 1.20 |
| 94 | 5.26 | 0.0399 | 0.1376 | 0.2812 | 0.0024 | 1.14 |
| 95 | 5.33 | 0.0341 | 0.1186 | 0.2424 | 0.0010 | 1.33 |
| 96 | 5.37 | 0.0373 | 0.1311 | 0.2685 | 0.0000 | 1.21 |
| 97 | 6.13 | 0.1408 | 0.4652 | 0.9445 | 0.0000 | 0.342 |
| 98 | 6.35 | 0.1178 | 0.3814 | 0.7742 | 0.0020 | 0.415 |
| 99 | 6.44 | 0.1090 | 0.3566 | 0.7242 | 0.0025 | 0.443 |
| 100 | 6.49 | 0.1240 | 0.3998 | 0.8110 | 0.0003 | 0.398 |
| 101 | 6.53 | 0.1261 | 0.4045 | 0.8201 | 0.0028 | 0.391 |
| 102 | 6.60 | 0.1214 | 0.3943 | 0.8010 | 0.0008 | 0.403 |
| 103 | 6.72 | 0.1202 | 0.3724 | 0.7522 | 0.0016 | 0.426 |
| 104 | 6.75 | 0.1128 | 0.3678 | 0.7473 | 0.0020 | 0.430 |
| 105 | 6.87 | 0.1101 | 0.3515 | 0.7120 | 0.0012 | 0.451 |
| 106 | 6.96 | 0.1068 | 0.3279 | 0.6622 | 0.0010 | 0.484 |
| 107 | 7.09 | 0.0901 | 0.2805 | 0.5693 | 0.0012 | 0.565 |
| 108 | 7.20 | 0.0910 | 0.2952 | 0.6022 | 0.0020 | 0.536 |
| 109 | 7.24 | 0.0797 | 0.2800 | 0.5771 | 0.0021 | 0.564 |
| 110 | 7.27 | 0.0811 | 0.2684 | 0.5488 | 0.0018 | 0.589 |
| 111 | 7.33 | 0.0953 | 0.3051 | 0.6231 | 0.0018 | 0.519 |
| 112 | 7.41 | 0.1061 | 0.3262 | 0.6615 | 0.0006 | 0.487 |
| 113 | 7.43 | 0.0838 | 0.2771 | 0.5697 | 0.0018 | 0.571 |
| 114 | 7.48 | 0.0790 | 0.2751 | 0.5682 | 0.0019 | 0.575 |
| 115 | 7.53 | 0.0762 | 0.2614 | 0.5414 | 0.0023 | 0.604 |
| 116 | 7.56 | 0.0868 | 0.2930 | 0.6018 | 0.0035 | 0.537 |
| 117 | 7.63 | 0.1171 | 0.3576 | 0.7263 | 0.0011 | 0.444 |
| 118 | 7.64 | 0.0916 | 0.2973 | 0.6073 | 0.0009 | 0.534 |
| 119 | 7.68 | 0.1010 | 0.3223 | 0.6594 | 0.0008 | 0.492 |
| 120 | 7.71 | 0.0898 | 0.2818 | 0.5746 | 0.0004 | 0.564 |
| 121 | 7.97 | 0.0805 | 0.2543 | 0.5214 | 0.0015 | 0.622 |
| 122 | 8.05 | 0.1041 | 0.3217 | 0.6563 | 0.0012 | 0.493 |
| 123 | 8.06 | 0.0987 | 0.3013 | 0.6144 | 0.0018 | 0.525 |
| 124 | 8.10 | 0.0875 | 0.2602 | 0.5265 | 0.0019 | 0.607 |
| 125 | 8.20 | 0.0685 | 0.2209 | 0.4549 | 0.0030 | 0.711 |
| 126 | 8.25 | 0.0887 | 0.2710 | 0.5524 | 0.0019 | 0.583 |
| 127 | 8.28 | 0.0938 | 0.2819 | 0.5730 | 0.0020 | 0.561 |
| 128 | 8.33 | 0.0953 | 0.2953 | 0.6038 | 0.0011 | 0.537 |
| 129 | 8.40 | 0.0869 | 0.2782 | 0.5746 | 0.0015 | 0.569 |
| 130 | 8.49 | 0.1071 | 0.3175 | 0.6461 | 0.0030 | 0.497 |
| 131 | 8.57 | 0.1194 | 0.3565 | 0.7259 | 0.0019 | 0.444 |
| 132 | 8.61 | 0.0915 | 0.2924 | 0.6053 | 0.0020 | 0.541 |
| 133 | 8.68 | 0.1014 | 0.3175 | 0.6543 | 0.0011 | 0.500 |
| 134 | 8.71 | 0.0973 | 0.3070 | 0.6330 | 0.0010 | 0.517 |
| 135 | 8.75 | 0.0873 | 0.2932 | 0.6129 | 0.0013 | 0.540 |
| 136 | 8.83 | 0.1377 | 0.3949 | 0.7997 | 0.0005 | 0.402 |
| 137 | 8.89 | 0.0869 | 0.2740 | 0.5665 | 0.0014 | 0.578 |
| 138 | 9.07 | 0.0935 | 0.2787 | 0.5682 | 0.0020 | 0.567 |
| 139 | 9.13 | 0.0860 | 0.2529 | 0.5146 | 0.0014 | 0.626 |
| 140 | 9.15 | 0.0686 | 0.2215 | 0.4541 | 0.0039 | 0.706 |
| 141 | 9.21 | 0.0815 | 0.2603 | 0.5315 | 0.0047 | 0.601 |
| 142 | 9.29 | 0.0937 | 0.2825 | 0.5740 | 0.0030 | 0.557 |
| 143 | 9.32 | 0.0774 | 0.2348 | 0.4792 | 0.0031 | 0.669 |
| 144 | 9.44 | 0.1277 | 0.3985 | 0.8237 | 0.0013 | 0.398 |
| 145 | 9.50 | 0.0749 | 0.2267 | 0.4623 | 0.0029 | 0.693 |
| 146 | 9.58 | 0.1116 | 0.3261 | 0.6627 | 0.0005 | 0.487 |
| 147 | 9.86 | 0.1495 | 0.4400 | 0.9004 | 0.0015 | 0.360 |
| 148 | 10.04 | 0.0874 | 0.2588 | 0.5289 | 0.0003 | 0.614 |
| 149 | 10.32 | 0.1706 | 0.4630 | 0.9230 | 0.0005 | 0.343 |
| 150 | 10.44 | 0.1769 | 0.4812 | 0.9565 | 0.0013 | 0.330 |
| 151 | 10.47 | 0.1360 | 0.3601 | 0.7214 | 0.0006 | 0.441 |
| 152 | 10.64 | 0.1344 | 0.3626 | 0.7276 | 0.0009 | 0.438 |
| 153 | 10.76 | 0.1241 | 0.3235 | 0.6413 | 0.0014 | 0.490 |
| 154 | 10.80 | 0.1401 | 0.3555 | 0.7058 | 0.0028 | 0.444 |
| 155 | 10.85 | 0.1448 | 0.3589 | 0.7084 | 0.0007 | 0.443 |
| 156 | 11.00 | 0.1319 | 0.3216 | 0.6306 | 0.0048 | 0.488 |
| 157 | 11.03 | 0.1465 | 0.3498 | 0.6848 | 0.0014 | 0.453 |
| 158 | 11.16 | 0.1169 | 0.2937 | 0.5790 | 0.0014 | 0.539 |
| 159 | 11.18 | 0.1155 | 0.2774 | 0.5431 | 0.0037 | 0.566 |
| 160 | 11.33 | 0.0678 | 0.1792 | 0.3564 | 0.0007 | 0.885 |
| 161 | 11.64 | 0.1019 | 0.2399 | 0.4686 | 0.0005 | 0.662 |
| 162 | 11.81 | 0.1258 | 0.2901 | 0.5629 | 0.0028 | 0.543 |
| 163 | 11.85 | 0.0827 | 0.2018 | 0.3946 | 0.0059 | 0.766 |
| 164 | 11.99 | 0.0831 | 0.2033 | 0.3975 | 0.0026 | 0.773 |
| 165 | 12.09 | 0.0819 | 0.1997 | 0.3906 | 0.0005 | 0.795 |
| 166 | 12.12 | 0.0811 | 0.1956 | 0.3829 | 0.0012 | 0.809 |
| 167 | 12.15 | 0.0822 | 0.1961 | 0.3831 | 0.0007 | 0.809 |
| 168 | 12.30 | 0.0947 | 0.2229 | 0.4342 | 0.0012 | 0.710 |
| 169 | 15.91 | 0.1829 | 0.3519 | 0.6602 | 0.0001 | 0.452 |
| 170 | 15.98 | 0.2081 | 0.3997 | 0.7496 | 0.0031 | 0.395 |
| 171 | 16.14 | 0.1407 | 0.2783 | 0.5250 | 0.0032 | 0.566 |
| 172 | 16.45 | 0.1685 | 0.3051 | 0.5646 | 0.0029 | 0.517 |
| 173 | 16.49 | 0.1511 | 0.2711 | 0.5005 | 0.0102 | 0.566 |
| 174 | 16.65 | 0.1601 | 0.2803 | 0.5148 | 0.0019 | 0.564 |
| 175 | 16.71 | 0.1358 | 0.2408 | 0.4436 | 0.0117 | 0.630 |
| 176 | 16.87 | 0.1393 | 0.2442 | 0.4486 | 0.0000 | 0.652 |
| 177 | 16.89 | 0.1682 | 0.2894 | 0.5290 | 0.0190 | 0.516 |
| 178 | 17.01 | 0.1558 | 0.2731 | 0.5014 | 0.0064 | 0.569 |
| 179 | 17.03 | 0.1276 | 0.2256 | 0.4152 | 0.0305 | 0.621 |
| 180 | 17.08 | 0.1372 | 0.2346 | 0.4280 | 0.0203 | 0.625 |
| 181 | 17.14 | 0.1711 | 0.3060 | 0.5647 | 0.0120 | 0.500 |
| 182 | 17.20 | 0.1425 | 0.2560 | 0.4723 | 0.0157 | 0.586 |
| 183 | 17.46 | 0.1596 | 0.2875 | 0.5296 | 0.0030 | 0.548 |
| 184 | 17.75 | 0.1507 | 0.2755 | 0.5083 | 0.0000 | 0.578 |
| 185 | 18.21 | 0.1838 | 0.3161 | 0.5761 | 0.0000 | 0.503 |
| 186 | 18.32 | 0.1216 | 0.2054 | 0.3726 | 0.0107 | 0.737 |
| 187 | 18.44 | 0.1337 | 0.2230 | 0.4031 | 0.0573 | 0.568 |
| 188 | 18.54 | 0.1022 | 0.1771 | 0.3228 | 0.0257 | 0.784 |
| 189 | 18.61 | 0.0987 | 0.1718 | 0.3132 | 0.0025 | 0.914 |
| 190 | 18.67 | 0.1350 | 0.2195 | 0.3941 | 0.0072 | 0.702 |
| 191 | 19.17 | 0.1011 | 0.1706 | 0.3081 | 0.0058 | 0.903 |
| 192 | 19.65 | 0.0994 | 0.1950 | 0.3627 | 0.0014 | 0.810 |

Over the whole mesh at 300 K, with the branches numbered by frequency and the means weighted by heat capacity:

| Branch | Mean THz | Heat capacity (kJ/(m³ K)) | Mean speed (km/s) | Mean width (THz) | Particle conductivity (mW/(m K)) |
| --- | --- | --- | --- | --- | --- |
| 1 | 0.68 | 10.7 | 1.204 | 0.0067 | 244.0 |
| 2 | 0.77 | 10.7 | 1.242 | 0.0073 | 247.7 |
| 3 | 0.89 | 10.7 | 0.887 | 0.0096 | 121.0 |
| 4 | 0.97 | 10.9 | 0.721 | 0.0100 | 84.9 |
| 5 | 1.02 | 10.9 | 0.640 | 0.0107 | 44.9 |
| 6 | 1.06 | 10.9 | 0.428 | 0.0108 | 23.2 |
| 7 | 1.09 | 10.9 | 0.457 | 0.0105 | 18.5 |
| 8 | 1.13 | 10.9 | 0.382 | 0.0111 | 11.7 |
| 9 | 1.17 | 10.9 | 0.394 | 0.0113 | 13.6 |
| 10 | 1.20 | 10.9 | 0.338 | 0.0119 | 7.2 |
| 11 | 1.24 | 10.9 | 0.426 | 0.0116 | 28.4 |
| 12 | 1.27 | 10.9 | 0.260 | 0.0121 | 4.4 |
| 13 | 1.31 | 10.9 | 0.386 | 0.0130 | 14.3 |
| 14 | 1.34 | 10.9 | 0.203 | 0.0137 | 2.2 |
| 15 | 1.38 | 10.9 | 0.264 | 0.0141 | 3.9 |
| 16 | 1.41 | 10.9 | 0.229 | 0.0150 | 2.8 |
| 17 | 1.43 | 10.9 | 0.247 | 0.0155 | 2.7 |
| 18 | 1.46 | 10.9 | 0.324 | 0.0158 | 5.3 |
| 19 | 1.49 | 10.9 | 0.343 | 0.0160 | 6.3 |
| 20 | 1.52 | 10.9 | 0.341 | 0.0157 | 5.1 |
| 21 | 1.57 | 10.9 | 0.377 | 0.0158 | 6.4 |
| 22 | 1.60 | 10.9 | 0.347 | 0.0154 | 5.7 |
| 23 | 1.63 | 10.9 | 0.382 | 0.0164 | 8.9 |
| 24 | 1.67 | 10.9 | 0.366 | 0.0168 | 6.0 |
| 25 | 1.69 | 10.9 | 0.327 | 0.0162 | 5.2 |
| 26 | 1.73 | 10.9 | 0.340 | 0.0183 | 4.9 |
| 27 | 1.76 | 10.9 | 0.378 | 0.0183 | 6.1 |
| 28 | 1.79 | 10.9 | 0.426 | 0.0201 | 6.4 |
| 29 | 1.82 | 10.9 | 0.306 | 0.0190 | 3.6 |
| 30 | 1.86 | 10.9 | 0.332 | 0.0204 | 4.8 |
| 31 | 1.89 | 10.9 | 0.430 | 0.0185 | 9.6 |
| 32 | 1.92 | 10.9 | 0.342 | 0.0191 | 4.8 |
| 33 | 1.97 | 10.9 | 0.544 | 0.0223 | 9.3 |
| 34 | 2.04 | 10.9 | 0.463 | 0.0227 | 6.6 |
| 35 | 2.08 | 10.8 | 0.455 | 0.0244 | 6.3 |
| 36 | 2.13 | 10.8 | 0.453 | 0.0266 | 6.7 |
| 37 | 2.17 | 10.8 | 0.395 | 0.0262 | 4.9 |
| 38 | 2.21 | 10.8 | 0.336 | 0.0259 | 3.2 |
| 39 | 2.24 | 10.8 | 0.331 | 0.0284 | 2.9 |
| 40 | 2.27 | 10.8 | 0.260 | 0.0270 | 1.7 |
| 41 | 2.30 | 10.8 | 0.328 | 0.0284 | 2.9 |
| 42 | 2.33 | 10.8 | 0.311 | 0.0277 | 2.9 |
| 43 | 2.36 | 10.8 | 0.229 | 0.0283 | 1.3 |
| 44 | 2.39 | 10.8 | 0.262 | 0.0277 | 1.8 |
| 45 | 2.44 | 10.8 | 0.295 | 0.0319 | 2.1 |
| 46 | 2.47 | 10.8 | 0.307 | 0.0319 | 2.0 |
| 47 | 2.52 | 10.8 | 0.386 | 0.0340 | 3.4 |
| 48 | 2.57 | 10.8 | 0.359 | 0.0359 | 2.5 |
| 49 | 2.62 | 10.8 | 0.326 | 0.0371 | 2.0 |
| 50 | 2.67 | 10.8 | 0.328 | 0.0395 | 1.9 |
| 51 | 2.71 | 10.8 | 0.376 | 0.0411 | 2.4 |
| 52 | 2.75 | 10.8 | 0.371 | 0.0440 | 2.5 |
| 53 | 2.79 | 10.8 | 0.416 | 0.0453 | 2.8 |
| 54 | 2.83 | 10.8 | 0.396 | 0.0466 | 2.4 |
| 55 | 2.91 | 10.8 | 0.284 | 0.0471 | 1.3 |
| 56 | 2.95 | 10.7 | 0.330 | 0.0455 | 1.9 |
| 57 | 2.99 | 10.7 | 0.225 | 0.0434 | 0.8 |
| 58 | 3.03 | 10.7 | 0.190 | 0.0443 | 0.6 |
| 59 | 3.08 | 10.7 | 0.310 | 0.0507 | 1.3 |
| 60 | 3.12 | 10.7 | 0.297 | 0.0518 | 1.2 |
| 61 | 3.17 | 10.7 | 0.303 | 0.0548 | 1.2 |
| 62 | 3.21 | 10.7 | 0.358 | 0.0573 | 1.7 |
| 63 | 3.26 | 10.7 | 0.272 | 0.0597 | 0.8 |
| 64 | 3.31 | 10.7 | 0.337 | 0.0593 | 1.3 |
| 65 | 3.37 | 10.7 | 0.350 | 0.0636 | 1.4 |
| 66 | 3.42 | 10.7 | 0.233 | 0.0665 | 0.5 |
| 67 | 3.47 | 10.7 | 0.243 | 0.0664 | 0.7 |
| 68 | 3.52 | 10.7 | 0.398 | 0.0707 | 1.6 |
| 69 | 3.56 | 10.7 | 0.315 | 0.0672 | 1.2 |
| 70 | 3.61 | 10.6 | 0.395 | 0.0715 | 1.8 |
| 71 | 3.68 | 10.6 | 0.446 | 0.0666 | 2.3 |
| 72 | 3.74 | 10.6 | 0.446 | 0.0703 | 2.1 |
| 73 | 3.81 | 10.6 | 0.412 | 0.0767 | 1.4 |
| 74 | 3.87 | 10.6 | 0.350 | 0.0787 | 1.1 |
| 75 | 3.93 | 10.6 | 0.334 | 0.0837 | 1.0 |
| 76 | 4.03 | 10.6 | 0.213 | 0.0813 | 0.4 |
| 77 | 4.11 | 10.6 | 0.304 | 0.0816 | 0.9 |
| 78 | 4.19 | 10.5 | 0.336 | 0.0815 | 1.0 |
| 79 | 4.27 | 10.5 | 0.448 | 0.0836 | 1.7 |
| 80 | 4.36 | 10.5 | 0.351 | 0.0899 | 1.0 |
| 81 | 4.43 | 10.5 | 0.362 | 0.1022 | 0.9 |
| 82 | 4.47 | 10.5 | 0.310 | 0.1081 | 0.7 |
| 83 | 4.54 | 10.5 | 0.259 | 0.0996 | 0.5 |
| 84 | 4.61 | 10.5 | 0.289 | 0.0979 | 0.6 |
| 85 | 4.65 | 10.5 | 0.386 | 0.1050 | 1.1 |
| 86 | 4.71 | 10.4 | 0.448 | 0.1105 | 1.3 |
| 87 | 4.80 | 10.4 | 0.361 | 0.1142 | 0.8 |
| 88 | 4.87 | 10.4 | 0.348 | 0.1104 | 0.7 |
| 89 | 4.95 | 10.4 | 0.282 | 0.1064 | 0.5 |
| 90 | 5.01 | 10.4 | 0.308 | 0.0962 | 0.7 |
| 91 | 5.06 | 10.4 | 0.280 | 0.0921 | 0.6 |
| 92 | 5.11 | 10.4 | 0.338 | 0.1088 | 0.7 |
| 93 | 5.16 | 10.3 | 0.235 | 0.1138 | 0.3 |
| 94 | 5.21 | 10.3 | 0.277 | 0.1154 | 0.4 |
| 95 | 5.26 | 10.3 | 0.230 | 0.1157 | 0.3 |
| 96 | 5.30 | 10.3 | 0.250 | 0.1156 | 0.4 |
| 97 | 6.23 | 10.1 | 0.462 | 0.4228 | 0.3 |
| 98 | 6.36 | 10.1 | 0.335 | 0.3940 | 0.2 |
| 99 | 6.45 | 10.0 | 0.251 | 0.3852 | 0.1 |
| 100 | 6.53 | 10.0 | 0.235 | 0.3897 | 0.1 |
| 101 | 6.59 | 10.0 | 0.315 | 0.3759 | 0.2 |
| 102 | 6.65 | 10.0 | 0.263 | 0.3638 | 0.1 |
| 103 | 6.72 | 10.0 | 0.311 | 0.3532 | 0.2 |
| 104 | 6.79 | 9.9 | 0.381 | 0.3406 | 0.3 |
| 105 | 6.86 | 9.9 | 0.356 | 0.3359 | 0.3 |
| 106 | 6.98 | 9.9 | 0.545 | 0.3122 | 0.6 |
| 107 | 7.06 | 9.9 | 0.456 | 0.2828 | 0.5 |
| 108 | 7.13 | 9.8 | 0.451 | 0.2770 | 0.5 |
| 109 | 7.20 | 9.8 | 0.268 | 0.2776 | 0.2 |
| 110 | 7.25 | 9.8 | 0.268 | 0.2851 | 0.2 |
| 111 | 7.29 | 9.8 | 0.276 | 0.2906 | 0.2 |
| 112 | 7.35 | 9.8 | 0.261 | 0.2940 | 0.1 |
| 113 | 7.41 | 9.8 | 0.270 | 0.2890 | 0.2 |
| 114 | 7.46 | 9.7 | 0.233 | 0.2884 | 0.1 |
| 115 | 7.52 | 9.7 | 0.288 | 0.2955 | 0.2 |
| 116 | 7.57 | 9.7 | 0.237 | 0.3047 | 0.1 |
| 117 | 7.62 | 9.7 | 0.241 | 0.3262 | 0.1 |
| 118 | 7.68 | 9.7 | 0.358 | 0.3413 | 0.2 |
| 119 | 7.76 | 9.6 | 0.407 | 0.3525 | 0.3 |
| 120 | 7.86 | 9.6 | 0.512 | 0.3239 | 0.5 |
| 121 | 7.96 | 9.6 | 0.499 | 0.2783 | 0.6 |
| 122 | 8.02 | 9.6 | 0.402 | 0.2677 | 0.4 |
| 123 | 8.08 | 9.5 | 0.297 | 0.2583 | 0.2 |
| 124 | 8.15 | 9.5 | 0.256 | 0.2562 | 0.2 |
| 125 | 8.20 | 9.5 | 0.275 | 0.2569 | 0.2 |
| 126 | 8.26 | 9.5 | 0.290 | 0.2607 | 0.2 |
| 127 | 8.31 | 9.5 | 0.404 | 0.2737 | 0.4 |
| 128 | 8.38 | 9.4 | 0.364 | 0.2802 | 0.3 |
| 129 | 8.42 | 9.4 | 0.331 | 0.2861 | 0.3 |
| 130 | 8.48 | 9.4 | 0.288 | 0.3014 | 0.2 |
| 131 | 8.53 | 9.4 | 0.241 | 0.3098 | 0.1 |
| 132 | 8.58 | 9.4 | 0.217 | 0.3212 | 0.1 |
| 133 | 8.62 | 9.4 | 0.259 | 0.3293 | 0.1 |
| 134 | 8.68 | 9.3 | 0.297 | 0.3345 | 0.2 |
| 135 | 8.75 | 9.3 | 0.339 | 0.3401 | 0.2 |
| 136 | 8.85 | 9.3 | 0.308 | 0.3118 | 0.2 |
| 137 | 9.03 | 9.2 | 0.229 | 0.2607 | 0.2 |
| 138 | 9.08 | 9.2 | 0.202 | 0.2632 | 0.1 |
| 139 | 9.11 | 9.2 | 0.208 | 0.2673 | 0.1 |
| 140 | 9.16 | 9.2 | 0.261 | 0.2619 | 0.2 |
| 141 | 9.22 | 9.2 | 0.225 | 0.2483 | 0.1 |
| 142 | 9.29 | 9.1 | 0.274 | 0.2425 | 0.3 |
| 143 | 9.34 | 9.1 | 0.419 | 0.2567 | 0.5 |
| 144 | 9.46 | 9.1 | 0.415 | 0.2792 | 0.5 |
| 145 | 9.57 | 9.0 | 0.508 | 0.3510 | 0.6 |
| 146 | 9.71 | 9.0 | 0.888 | 0.3947 | 1.1 |
| 147 | 9.88 | 8.9 | 1.115 | 0.4147 | 1.8 |
| 148 | 10.06 | 8.9 | 1.040 | 0.3917 | 1.6 |
| 149 | 10.27 | 8.8 | 0.802 | 0.3456 | 1.1 |
| 150 | 10.44 | 8.7 | 0.578 | 0.3983 | 0.5 |
| 151 | 10.54 | 8.7 | 0.660 | 0.3909 | 0.7 |
| 152 | 10.65 | 8.6 | 0.767 | 0.3731 | 1.5 |
| 153 | 10.74 | 8.6 | 0.541 | 0.3474 | 0.6 |
| 154 | 10.82 | 8.6 | 0.610 | 0.3370 | 0.8 |
| 155 | 10.92 | 8.5 | 0.352 | 0.3324 | 0.3 |
| 156 | 11.01 | 8.5 | 0.464 | 0.3382 | 0.5 |
| 157 | 11.11 | 8.5 | 0.483 | 0.3209 | 0.5 |
| 158 | 11.21 | 8.4 | 0.559 | 0.3069 | 0.7 |
| 159 | 11.37 | 8.4 | 0.745 | 0.3032 | 1.0 |
| 160 | 11.48 | 8.3 | 0.814 | 0.2805 | 2.3 |
| 161 | 11.72 | 8.2 | 0.521 | 0.2094 | 0.7 |
| 162 | 11.83 | 8.2 | 0.372 | 0.2026 | 0.4 |
| 163 | 11.89 | 8.2 | 0.499 | 0.2083 | 0.7 |
| 164 | 11.96 | 8.1 | 0.549 | 0.1996 | 1.0 |
| 165 | 12.36 | 8.0 | 1.313 | 0.2719 | 3.2 |
| 166 | 12.52 | 7.9 | 1.259 | 0.2304 | 3.5 |
| 167 | 12.66 | 7.9 | 1.803 | 0.2304 | 7.7 |
| 168 | 13.03 | 7.7 | 2.719 | 0.2253 | 22.1 |
| 169 | 15.99 | 6.5 | 0.458 | 0.3762 | 0.3 |
| 170 | 16.09 | 6.5 | 0.601 | 0.3318 | 0.5 |
| 171 | 16.24 | 6.4 | 0.897 | 0.3315 | 1.3 |
| 172 | 16.39 | 6.4 | 0.733 | 0.3114 | 0.7 |
| 173 | 16.51 | 6.3 | 0.366 | 0.2890 | 0.2 |
| 174 | 16.61 | 6.3 | 0.372 | 0.2625 | 0.3 |
| 175 | 16.70 | 6.2 | 0.379 | 0.2688 | 0.4 |
| 176 | 16.81 | 6.2 | 0.259 | 0.2634 | 0.1 |
| 177 | 16.92 | 6.1 | 0.338 | 0.2985 | 0.2 |
| 178 | 17.03 | 6.1 | 0.192 | 0.2828 | 0.1 |
| 179 | 17.08 | 6.1 | 0.215 | 0.2704 | 0.1 |
| 180 | 17.14 | 6.1 | 0.311 | 0.2746 | 0.2 |
| 181 | 17.20 | 6.0 | 0.349 | 0.2904 | 0.2 |
| 182 | 17.27 | 6.0 | 0.470 | 0.2879 | 0.3 |
| 183 | 17.36 | 6.0 | 0.435 | 0.2864 | 0.3 |
| 184 | 17.51 | 5.9 | 0.631 | 0.2641 | 0.6 |
| 185 | 18.28 | 5.6 | 0.238 | 0.3074 | 0.1 |
| 186 | 18.38 | 5.6 | 0.308 | 0.2576 | 0.2 |
| 187 | 18.45 | 5.5 | 0.254 | 0.2640 | 0.1 |
| 188 | 18.55 | 5.5 | 0.374 | 0.2227 | 0.3 |
| 189 | 18.74 | 5.4 | 0.822 | 0.2048 | 1.6 |
| 190 | 18.89 | 5.4 | 1.060 | 0.2073 | 1.9 |
| 191 | 19.11 | 5.3 | 1.758 | 0.2051 | 6.7 |
| 192 | 19.35 | 5.2 | 1.626 | 0.2140 | 4.3 |

The heat capacity comes to 1.84 MJ/(m³ K), and the last column to 1.17 W/(m K). The mean mode moves at 0.42 km/s and has a width of 0.16 THz, against a mean spacing between branches of 20.17/192 = 0.11 THz. Weighted by the particle conductivity, the median speed is 1.52 km/s, the median lifetime 23 ps and the median mean free path 39 nm.

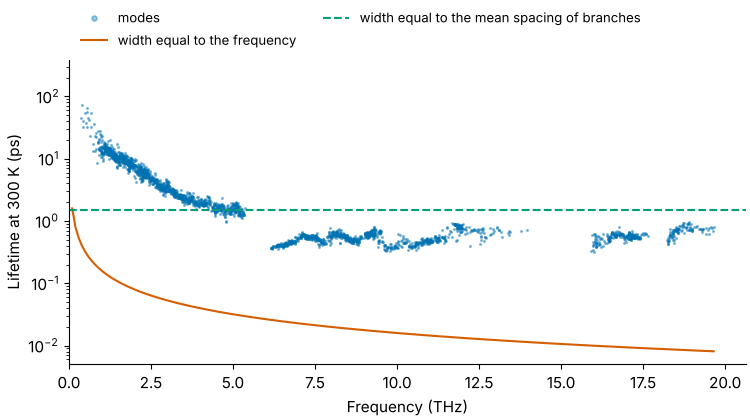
The lifetimes at 300 K of 2,500 modes of S6, picked at random from the mesh's distinct wave vectors. Modes below the dashed line overlap their neighbours, as do some above it where branches crowd. Below the solid line a mode would hardly oscillate, and none of those drawn lies there.

#### The conductivity

Conductivities are in W/(m K). x, y and z are the Cartesian axes in which the conventional cell's unit vectors are a = (1.000, 0.000, 0.000), b = (−0.032, 0.999, 0.000), c = (−0.173, −0.427, 0.887).

| T (K) | xx | yy | zz | yz | xz | xy | Mean as particles | Mean between branches | Mean in total | Width ÷ frequency, capped at 100%, mean by heat capacity |
| --- | --- | --- | --- | --- | --- | --- | --- | --- | --- | --- |
| 50 | 9.911 | 11.260 | 9.748 | −2.235 | 1.519 | −2.129 | 10.267 | 0.039 | 10.306 | 0.1% |
| 100 | 3.937 | 4.615 | 3.883 | −0.859 | 0.572 | −0.869 | 4.004 | 0.141 | 4.145 | 0.6% |
| 150 | 2.522 | 3.007 | 2.483 | −0.529 | 0.350 | −0.564 | 2.443 | 0.227 | 2.671 | 1.0% |
| 200 | 1.939 | 2.348 | 1.902 | −0.395 | 0.258 | −0.438 | 1.777 | 0.285 | 2.063 | 1.4% |
| 300 | 1.410 | 1.759 | 1.382 | −0.280 | 0.176 | −0.325 | 1.169 | 0.348 | 1.517 | 2.3% |
| 400 | 1.153 | 1.471 | 1.133 | −0.226 | 0.139 | −0.270 | 0.877 | 0.376 | 1.252 | 3.0% |
| 500 | 0.998 | 1.294 | 0.983 | −0.194 | 0.118 | −0.237 | 0.702 | 0.390 | 1.092 | 3.8% |
| 600 | 0.894 | 1.173 | 0.883 | −0.171 | 0.104 | −0.214 | 0.586 | 0.397 | 0.983 | 4.6% |
| 750 | 0.788 | 1.046 | 0.783 | −0.148 | 0.091 | −0.190 | 0.470 | 0.403 | 0.872 | 5.8% |
| 900 | 0.718 | 0.959 | 0.715 | −0.132 | 0.082 | −0.173 | 0.392 | 0.405 | 0.797 | 6.9% |

At 300 K the principal values are 1.21, 1.23 and 2.11, and the terms between branches give 23% of the mean. From 300 to 600 K the mean goes as T to the power −0.63, where particles with a classical heat capacity would give −1. The value at 50 K hangs on few modes, and is the least sure.

With the heat capacity C, the mean conductivity gives the diffusivity κ/C, which sets how fast a change of temperature spreads, and the effusivity √(κC), which sets how much heat a surface takes up.

| T (K) | κ (W/(m K)) | C (MJ/(m³ K)) | Diffusivity (mm²/s) | Effusivity (W √s/(m² K)) |
| --- | --- | --- | --- | --- |
| 100 | 4.14 | 1.11 | 3.72 | 2150 |
| 300 | 1.52 | 1.84 | 0.826 | 1670 |
| 600 | 0.983 | 2.02 | 0.486 | 1410 |

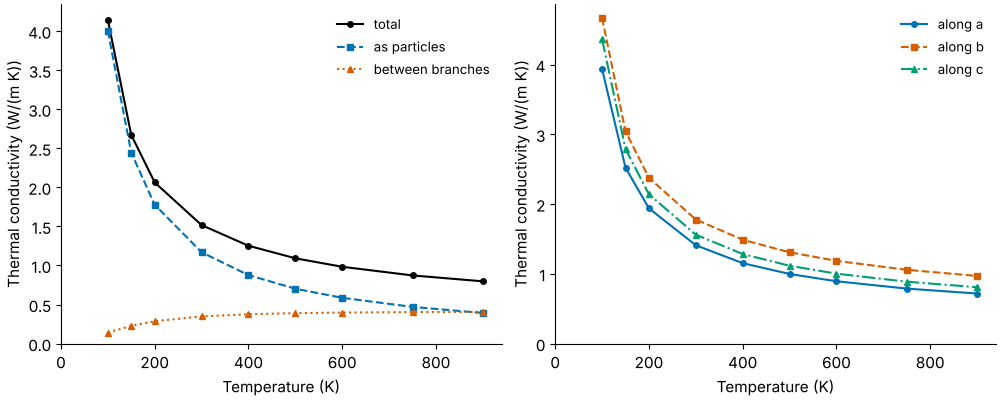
The lattice's thermal conductivity of S6, from the first run (on a mesh, with Lorentzian lines), as the mean over directions with its two parts (left), and in total along the conventional cell's axes (right).

#### Which phonons carry it

| Frequency (THz) | Particle conductivity at 300 K (mW/(m K)) |
| --- | --- |
| 0.00 to 1.00 | 734.0 |
| 1.00 to 1.99 | 237.0 |
| 1.99 to 2.99 | 71.3 |
| 2.99 to 3.98 | 24.3 |
| 3.98 to 4.98 | 12.0 |
| 4.98 to 5.98 | 3.4 |
| 5.98 to 6.97 | 1.9 |
| 6.97 to 7.97 | 4.3 |
| 7.97 to 8.97 | 3.3 |
| 8.97 to 9.96 | 5.2 |
| 9.96 to 10.96 | 7.1 |
| 10.96 to 11.95 | 7.1 |
| 11.95 to 12.95 | 18.3 |
| 12.95 to 13.95 | 18.1 |
| 13.95 to 14.94 | 0.9 |
| 14.94 to 15.94 | 0.0 |
| 15.94 to 16.93 | 3.9 |
| 16.93 to 17.93 | 1.7 |
| 17.93 to 18.93 | 3.1 |
| 18.93 to 19.92 | 12.1 |

| Mean free path up to (nm) | Share of the particle conductivity |
| --- | --- |
| 0.24 | 0.6% |
| 0.48 | 2.0% |
| 0.96 | 4.8% |
| 1.9 | 9.8% |
| 3.9 | 17.2% |
| 7.7 | 27.2% |
| 15 | 35.0% |
| 31 | 46.2% |
| 62 | 64.2% |
| 124 | 87.4% |
| 247 | 95.5% |

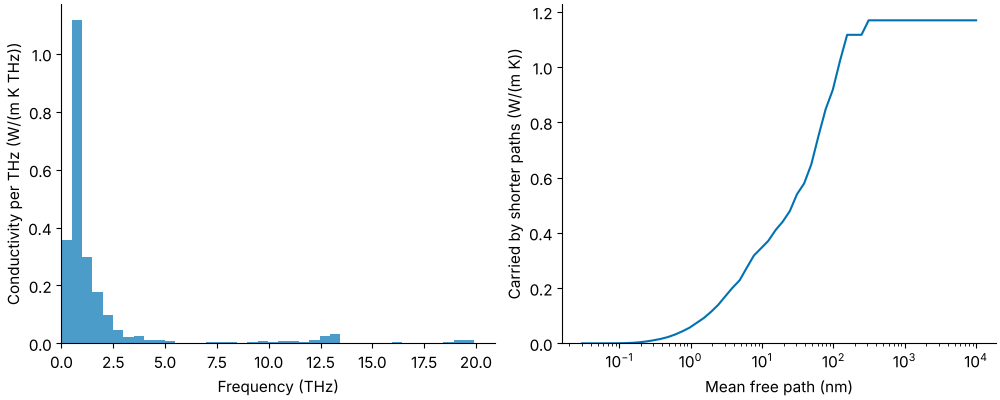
Which phonons of S6 carry the particle part of the conductivity at 300 K, by frequency (left) and accumulated over mean free path (right). Half of it comes from under 0.8 THz, and half from paths shorter than 39 nm.

Walls a distance L apart add a rate of about v/L to each mode. This is the mean conductivity with them, taking the terms between branches as unchanged, beside that of an isotopically pure crystal.

| T (K) | Large crystal | L = 10 nm | L = 30 nm | L = 100 nm | L = 1,000 nm | No isotopes |
| --- | --- | --- | --- | --- | --- | --- |
| 100 | 4.14 | 0.727 | 1.21 | 1.96 | 3.49 | 4.18 |
| 300 | 1.52 | 0.750 | 0.949 | 1.18 | 1.46 | 1.52 |
| 600 | 0.983 | 0.672 | 0.777 | 0.881 | 0.969 | 0.984 |

#### Convergence

At 300 K, as means over directions in W/(m K):

| Run | Wave vectors | Range of the constants (Å) | As particles | Between branches | Total |
| --- | --- | --- | --- | --- | --- |
| Main | 54 | 5.79 | 1.169 | 0.348 | 1.517 |
| Coarser mesh | 24 | 5.79 | 0.882 | 0.384 | 1.266 |
| Coarser mesh and shorter range | 24 | 4.75 | 0.810 | 0.388 | 1.198 |

The runs' differences give an error bar on the mean at 300 K. Where the finer mesh gives more, what a mesh misses is taken to go as its spacing.

| Source | Arithmetic | Change (W/(m K)) |
| --- | --- | --- |
| Mesh, carried on to an endless one | (1.517 − 1.266)/(∛(54/24) − 1) | 0.809 |
| Range of the constants | 1.198 − 1.266 | −0.068 |

The root of the sum of their squares is 0.812 W/(m K).

A finite mesh misses the longest sound waves, and relaxation times treat collisions that keep the crystal momentum as if they resisted the flow. Both tend to make the value too low, and leaving out four-phonon scattering and defects makes it too high.

### The polymorph's values

At 300 K the mean is 1.5 ± 0.8 W/(m K). That bar is the mean's alone, and covers the mesh and the range of the third-order constants, but those constants weren't tested against DFT for S6. It doesn't cover the harmonic supercell's size, four-phonon scattering, the shift of frequencies with temperature or defects, which may matter more.

At 300 K S6 conducts 1.41, 1.78 and 1.56 W/(m K) along its conventional axes a, b and c. Half of its particle part comes from mean free paths under 39 nm, and grains of 30 nm would bring the mean down to 0.949 W/(m K).

In S6 a coarser mesh changes the value at 300 K by −17%, so it isn't converged to better than that. No separate long-range electric term is added to the phonons, so the splitting of longitudinal from transverse optical modes is missing at Γ and rough near it. The values are for a perfect crystal, and assume that the phase survives at each temperature.



## Inelastic neutron scattering of polymorph S6

The phonons here are calculated in the learned interatomic potential that was used for the structure search.

A neutron that creates a phonon loses that phonon's energy, so the scattering at each momentum transfer Q maps the spectrum. For one mode of angular frequency ω and eigenvector e, the strength is |Σ b·exp(−Q·U·Q/2)·(Q·e)/√m|²·(n + 1)·ħ/(2ω). Σ runs over the primitive cell's N atoms, b is the natural element's coherent scattering length in pymatgen's table, U the atom's mean square displacement, m its mass and n the mode's occupation. The dynamical matrix is taken at Q with the atoms' positions in its phases, so e already holds the phase factor through which the atoms interfere. S(Q, E) is the sum of the strengths in an energy bin, averaged over the directions of Q, and divided by N and by the bin's width. Modes under 0.1 THz are left out.

### Polymorph S6

The phonons are the learned potential's, from a supercell of 2048 atoms. In each of 40 shells of Q, 0.25 1/Å thick, 100 vectors were drawn at random. The table gives S(Q, E) in thousandths of fm² per meV and atom, averaged over ranges of Q in 1/Å. Empty rows are skipped. Below the optical modes the scattering comes from few of the vectors, and is the least sure. Warming fills the low modes, but its thermal factor also weakens every one-phonon line, so the warm spectrum can lie under the cold one at high energies.

| Energy (meV) | 20 K, Q 0 to 2 | 20 K, Q 2 to 4 | 20 K, Q 4 to 6 | 20 K, Q 6 to 8 | 20 K, Q 8 to 10 | 300 K, Q 2 to 10 |
| --- | --- | --- | --- | --- | --- | --- |
| 0.0 to 2.2 | 1.7 | 12.9 | 26.3 | 44.5 | 205.7 | 453.5 |
| 2.2 to 4.3 | 3.1 | 47.0 | 100.2 | 199.8 | 304.5 | 623.4 |
| 4.3 to 6.5 | 8.9 | 88.3 | 220.0 | 395.4 | 616.6 | 917.1 |
| 6.5 to 8.7 | 9.3 | 63.4 | 160.7 | 308.3 | 489.0 | 572.0 |
| 8.7 to 10.8 | 3.1 | 45.3 | 102.9 | 214.4 | 319.3 | 331.5 |
| 10.8 to 13.0 | 1.7 | 22.4 | 51.5 | 102.3 | 157.3 | 137.0 |
| 13.0 to 15.2 | 1.4 | 18.3 | 40.8 | 81.7 | 122.0 | 96.4 |
| 15.2 to 17.3 | 1.1 | 11.5 | 29.7 | 53.2 | 75.2 | 56.7 |
| 17.3 to 19.5 | 1.4 | 11.5 | 28.0 | 53.8 | 80.9 | 53.5 |
| 19.5 to 21.7 | 1.5 | 9.5 | 26.8 | 49.8 | 73.3 | 46.2 |
| 21.7 to 23.9 | 0.4 | 1.9 | 5.3 | 9.8 | 15.0 | 8.9 |
| 23.9 to 26.0 | 0.4 | 2.9 | 7.3 | 12.5 | 17.1 | 9.7 |
| 26.0 to 28.2 | 3.0 | 23.1 | 54.2 | 101.4 | 141.3 | 74.8 |
| 28.2 to 30.4 | 3.0 | 22.7 | 56.7 | 101.2 | 150.0 | 73.9 |
| 30.4 to 32.5 | 3.2 | 23.5 | 57.9 | 102.0 | 156.1 | 73.4 |
| 32.5 to 34.7 | 3.2 | 21.2 | 57.6 | 106.3 | 140.2 | 68.4 |
| 34.7 to 36.9 | 3.0 | 20.9 | 54.6 | 98.3 | 133.1 | 63.4 |
| 36.9 to 39.0 | 2.4 | 16.9 | 43.8 | 79.8 | 105.4 | 45.4 |
| 39.0 to 41.2 | 1.4 | 8.6 | 20.3 | 39.6 | 52.8 | 23.3 |
| 41.2 to 43.4 | 0.9 | 5.6 | 15.5 | 30.2 | 43.3 | 17.1 |
| 43.4 to 45.5 | 1.8 | 11.1 | 30.3 | 53.0 | 74.9 | 31.3 |
| 45.5 to 47.7 | 1.6 | 8.0 | 22.6 | 37.4 | 55.3 | 22.3 |
| 47.7 to 49.9 | 1.6 | 7.7 | 21.3 | 36.0 | 52.9 | 20.2 |
| 49.9 to 52.0 | 0.6 | 3.5 | 9.5 | 16.4 | 22.8 | 8.7 |
| 52.0 to 54.2 | 0.4 | 2.5 | 6.1 | 12.4 | 14.5 | 5.7 |
| 54.2 to 56.4 | 0.1 | 1.0 | 1.8 | 2.4 | 3.7 | 1.5 |
| 56.4 to 58.6 | 0.0 | 0.1 | 0.4 | 0.3 | 0.8 | 0.3 |
| 65.1 to 67.2 | 0.6 | 4.2 | 10.3 | 15.5 | 24.1 | 9.8 |
| 67.2 to 69.4 | 1.0 | 6.0 | 15.3 | 25.4 | 40.2 | 15.6 |
| 69.4 to 71.6 | 1.6 | 8.5 | 24.3 | 37.7 | 61.1 | 23.2 |
| 71.6 to 73.7 | 0.4 | 2.6 | 7.6 | 11.4 | 18.8 | 7.1 |
| 73.7 to 75.9 | 0.3 | 1.5 | 3.6 | 6.5 | 10.0 | 3.7 |
| 75.9 to 78.1 | 1.1 | 5.4 | 13.9 | 22.1 | 38.5 | 13.8 |
| 78.1 to 80.2 | 0.4 | 1.9 | 5.4 | 9.6 | 18.5 | 6.0 |
| 80.2 to 82.4 | 0.1 | 0.5 | 1.5 | 2.3 | 4.5 | 1.5 |
| 82.4 to 84.6 | 0.0 | 0.0 | 0.1 | 0.3 | 0.5 | 0.1 |

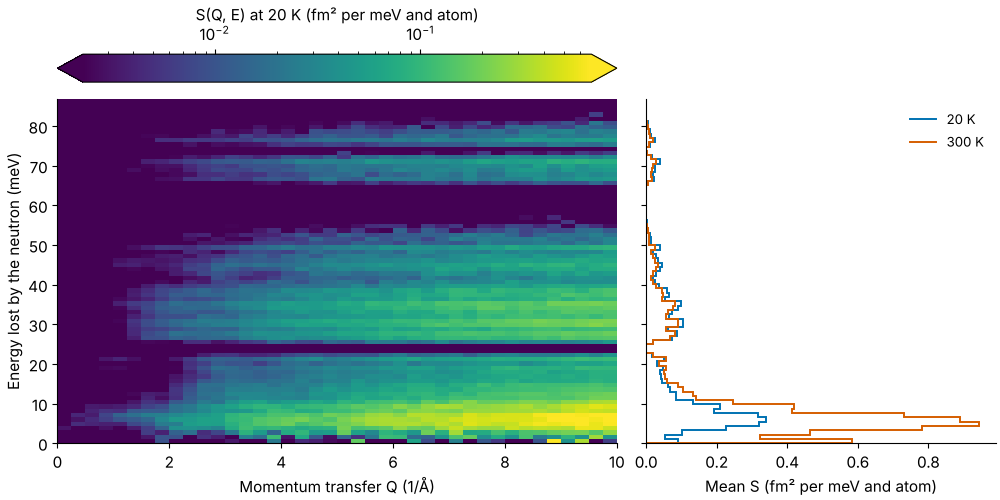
The coherent one-phonon scattering by a powder of S6 at 20 K (left, on a logarithmic scale), and its mean over Q from 2 to 10 1/Å at two temperatures (right). The speckle comes from sampling 100 vectors in each shell of Q.

These are the peaks of the mean spectrum at 20 K. A peak is a bin, 1.08 meV wide, that stands over three combined standard errors above the dip between it and any higher one. The search starts after the first bin that lies wholly above 0.1 THz, and at most the ten highest are listed.

| Energy (meV) | THz | S (fm² per meV and atom) | Standard error of S over ten batches of directions |
| --- | --- | --- | --- |
| 6.0 | 1.44 | 0.3397 | ±0.0078 |
| 19.0 | 4.59 | 0.0471 | ±0.0015 |
| 21.1 | 5.11 | 0.0496 | ±0.0007 |
| 27.6 | 6.69 | 0.0881 | ±0.0024 |
| 30.9 | 7.47 | 0.1040 | ±0.0020 |
| 35.2 | 8.52 | 0.0992 | ±0.0018 |
| 37.4 | 9.05 | 0.0634 | ±0.0007 |
| 45.0 | 10.88 | 0.0459 | ±0.0009 |
| 49.3 | 11.93 | 0.0384 | ±0.0010 |
| 71.0 | 17.17 | 0.0401 | ±0.0013 |

### Limits

The bars cover the sampling alone. Incoherent scattering, absorption, scattering by several phonons and the modes' widths are left out, as is which Q and E an instrument can reach. No separate long-range electric term is added to the phonons, so the splitting of longitudinal from transverse optical modes is missing at Γ and rough near it. Neutrons are strongly absorbed by natural Hg, and that absorption is left out.

## Powder patterns and thermal motion of polymorph S6

DFT here is VASP in r²SCAN+rVV10.

The phonons here are calculated in the learned interatomic potential that was used for the structure search.

A powder pattern is how a laboratory would recognise the phase. The lines' places follow from the cell by Bragg's law, λ = 2d sin θ, and their strengths from the structure factor F = Σ f·exp(−2π² g·U·g)·exp(2πi g·r), summed over the atoms. Here g is the reciprocal vector of length 1/d, r an atom's place, U its tensor of mean square displacements, and f its scattering strength. For X-rays f starts at the atomic number and falls with sin θ/λ, and for neutrons it's a fixed length, which doesn't grow with the atomic number. Both come from standard tables for neutral, natural atoms. The wavelength is set to λ = 1.5406 Å (copper Kα₁) throughout.

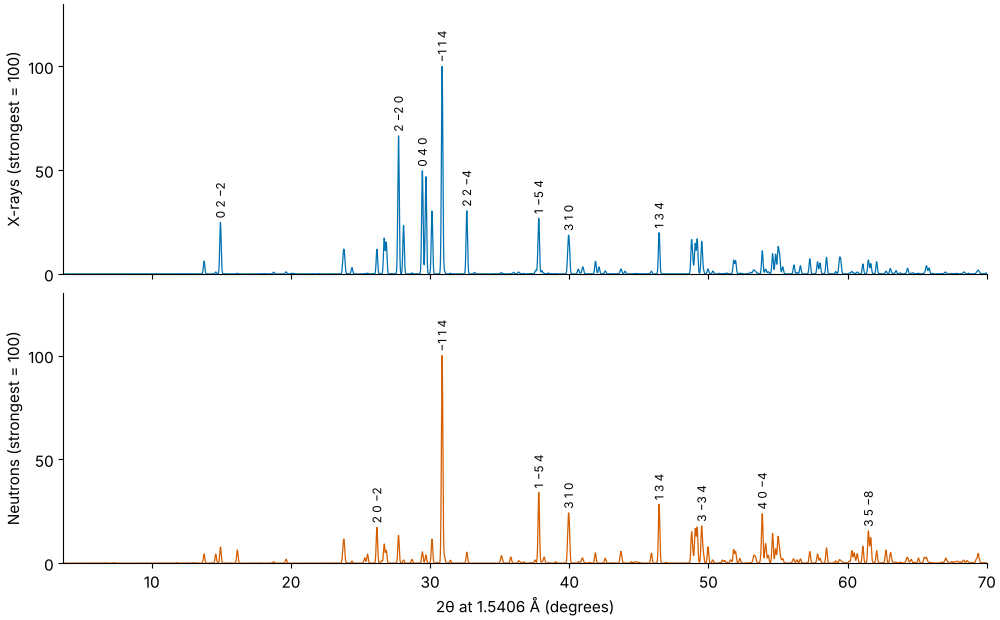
The calculated powder pattern of S6, for X-rays (top) and neutrons (bottom). Lines are given a full width of 0.12°, and some strong peaks are labelled, in the conventional cell of S6, by the reflection that adds the most at their top.

### Polymorph S6

DFT's static cell, in P1, has a = 7.162, b = 13.398 and c = 14.858 Å, with α = 114.9°, β = 99.6° and γ = 92.2°. The thermal strain comes from the learned potential's phonons in twelve strained cells. To first order it is the elastic compliance times Σ E·γ/V, where E is a mode's energy with its zero-point part, γ its Grüneisen tensor and V the volume. At 300 K that gives 0.32%, 0.38% and 0.38% along a, b and c. The cell then has a = 7.184, b = 13.449 and c = 14.915 Å, with α = 114.8°, β = 99.5° and γ = 92.2°, which is 1.3% larger in volume. The fractional coordinates are left as DFT's.

#### Thermal motion

An atom of mass m has U = Σ E·e·e*/(m·ω²), averaged over the mesh's wave vectors and summed over the branches, where E is a mode's energy with its zero-point part and e the atom's part of its eigenvector. These come from the learned potential's harmonic phonons, on a mesh of 10×6×6. A finite mesh misses a little of the longest waves' motion. At 300 K the distinct sites have the following, in Å², with B = 8π²U for the mean.

| Element and Wyckoff letter | x | y | z | Least U | Middle | Greatest | Mean U | B |
| --- | --- | --- | --- | --- | --- | --- | --- | --- |
| O a | 0.3392 | 0.3454 | 0.3448 | 0.0089 | 0.0137 | 0.0245 | 0.0157 | 1.24 |
| O a | 0.7227 | 0.1097 | 0.4793 | 0.0083 | 0.0136 | 0.0166 | 0.0128 | 1.01 |
| O a | 0.1683 | 0.1599 | 0.1512 | 0.0088 | 0.0144 | 0.0291 | 0.0174 | 1.38 |
| O a | 0.7684 | 0.3888 | 0.5196 | 0.0082 | 0.0130 | 0.0164 | 0.0125 | 0.99 |
| O a | 0.9685 | 0.3743 | 0.2205 | 0.0073 | 0.0130 | 0.0153 | 0.0119 | 0.94 |
| O a | 0.1353 | 0.0832 | 0.3835 | 0.0093 | 0.0139 | 0.0157 | 0.0130 | 1.03 |
| O a | 0.5380 | 0.1285 | 0.2789 | 0.0074 | 0.0130 | 0.0162 | 0.0122 | 0.97 |
| O a | 0.3562 | 0.4199 | 0.6225 | 0.0091 | 0.0141 | 0.0146 | 0.0126 | 1.00 |
| O a | 0.8396 | 0.8441 | 0.8430 | 0.0089 | 0.0130 | 0.0228 | 0.0149 | 1.18 |
| O a | 0.2266 | 0.6111 | 0.4802 | 0.0082 | 0.0130 | 0.0163 | 0.0125 | 0.99 |
| O a | 0.6550 | 0.6535 | 0.6548 | 0.0088 | 0.0129 | 0.0250 | 0.0156 | 1.23 |
| O a | 0.2704 | 0.8863 | 0.5184 | 0.0083 | 0.0130 | 0.0164 | 0.0126 | 1.00 |
| O a | 0.4666 | 0.8741 | 0.7231 | 0.0074 | 0.0129 | 0.0158 | 0.0120 | 0.95 |
| O a | 0.6398 | 0.5792 | 0.3765 | 0.0092 | 0.0142 | 0.0148 | 0.0127 | 1.00 |
| O a | 0.0256 | 0.6228 | 0.7750 | 0.0073 | 0.0121 | 0.0154 | 0.0116 | 0.92 |
| O a | 0.8570 | 0.9193 | 0.6215 | 0.0092 | 0.0143 | 0.0146 | 0.0127 | 1.00 |
| O a | 0.3380 | 0.3454 | 0.8439 | 0.0089 | 0.0131 | 0.0253 | 0.0158 | 1.24 |
| O a | 0.7224 | 0.1114 | 0.9805 | 0.0082 | 0.0134 | 0.0166 | 0.0128 | 1.01 |
| O a | 0.1584 | 0.1549 | 0.6546 | 0.0090 | 0.0130 | 0.0243 | 0.0154 | 1.22 |
| O a | 0.7689 | 0.3872 | 0.0163 | 0.0081 | 0.0130 | 0.0162 | 0.0124 | 0.98 |
| O a | 0.9655 | 0.3746 | 0.7231 | 0.0073 | 0.0131 | 0.0155 | 0.0120 | 0.95 |
| O a | 0.1396 | 0.0776 | 0.8766 | 0.0090 | 0.0139 | 0.0147 | 0.0125 | 0.99 |
| O a | 0.5291 | 0.1252 | 0.7768 | 0.0073 | 0.0128 | 0.0154 | 0.0119 | 0.94 |
| O a | 0.3577 | 0.4197 | 0.1207 | 0.0090 | 0.0140 | 0.0150 | 0.0126 | 1.00 |
| O a | 0.8395 | 0.8426 | 0.3431 | 0.0089 | 0.0126 | 0.0256 | 0.0157 | 1.24 |
| O a | 0.2378 | 0.6166 | 0.9835 | 0.0081 | 0.0123 | 0.0152 | 0.0119 | 0.94 |
| O a | 0.6651 | 0.6543 | 0.1489 | 0.0090 | 0.0123 | 0.0225 | 0.0146 | 1.15 |
| O a | 0.2902 | 0.8759 | 0.0054 | 0.0080 | 0.0146 | 0.0172 | 0.0133 | 1.05 |
| O a | 0.4776 | 0.8679 | 0.2155 | 0.0075 | 0.0123 | 0.0153 | 0.0117 | 0.92 |
| O a | 0.6378 | 0.5879 | 0.8836 | 0.0090 | 0.0138 | 0.0169 | 0.0132 | 1.04 |
| O a | 0.0291 | 0.6244 | 0.2762 | 0.0074 | 0.0125 | 0.0151 | 0.0116 | 0.92 |
| O a | 0.8269 | 0.9055 | 0.1087 | 0.0092 | 0.0141 | 0.0149 | 0.0127 | 1.00 |
| Sr a | 0.7279 | 0.4920 | 0.7002 | 0.0076 | 0.0087 | 0.0122 | 0.0095 | 0.75 |
| Sr a | 0.7648 | 0.0051 | 0.2982 | 0.0075 | 0.0091 | 0.0123 | 0.0097 | 0.76 |
| Sr a | 0.2308 | 0.9918 | 0.6992 | 0.0076 | 0.0086 | 0.0119 | 0.0094 | 0.74 |
| Sr a | 0.2666 | 0.5072 | 0.2991 | 0.0076 | 0.0087 | 0.0120 | 0.0095 | 0.75 |
| Sr a | 0.7328 | 0.4915 | 0.1977 | 0.0076 | 0.0086 | 0.0116 | 0.0093 | 0.73 |
| Sr a | 0.7657 | 0.0066 | 0.7994 | 0.0076 | 0.0087 | 0.0117 | 0.0094 | 0.74 |
| Sr a | 0.5218 | 0.7589 | 0.0441 | 0.0086 | 0.0094 | 0.0113 | 0.0098 | 0.77 |
| Sr a | 0.2656 | 0.5087 | 0.8007 | 0.0075 | 0.0087 | 0.0120 | 0.0094 | 0.74 |
| Ba a | 0.4733 | 0.2360 | 0.4570 | 0.0089 | 0.0097 | 0.0115 | 0.0100 | 0.79 |
| Ba a | 0.0202 | 0.2646 | 0.5428 | 0.0087 | 0.0098 | 0.0118 | 0.0101 | 0.80 |
| Ba a | 0.9736 | 0.7342 | 0.4559 | 0.0088 | 0.0096 | 0.0115 | 0.0100 | 0.79 |
| Ba a | 0.5228 | 0.7636 | 0.5435 | 0.0088 | 0.0098 | 0.0121 | 0.0102 | 0.81 |
| Ba a | 0.4722 | 0.2357 | 0.9558 | 0.0088 | 0.0097 | 0.0119 | 0.0101 | 0.80 |
| Ba a | 0.0217 | 0.2624 | 0.0401 | 0.0087 | 0.0099 | 0.0120 | 0.0102 | 0.81 |
| Ba a | 0.9766 | 0.7342 | 0.9547 | 0.0087 | 0.0093 | 0.0116 | 0.0099 | 0.78 |
| Ba a | 0.2255 | 0.9867 | 0.1943 | 0.0079 | 0.0092 | 0.0126 | 0.0099 | 0.78 |
| Hg a | 0.7057 | 0.4834 | 0.4481 | 0.0076 | 0.0125 | 0.0144 | 0.0115 | 0.91 |
| Hg a | 0.7708 | 0.0091 | 0.0447 | 0.0075 | 0.0131 | 0.0148 | 0.0118 | 0.93 |
| Hg a | 0.2164 | 0.9765 | 0.9412 | 0.0074 | 0.0130 | 0.0147 | 0.0117 | 0.92 |
| Hg a | 0.2900 | 0.5164 | 0.5517 | 0.0075 | 0.0127 | 0.0140 | 0.0114 | 0.90 |
| Hg a | 0.7043 | 0.4864 | 0.9495 | 0.0074 | 0.0128 | 0.0140 | 0.0114 | 0.90 |
| Hg a | 0.7884 | 0.0157 | 0.5509 | 0.0076 | 0.0130 | 0.0142 | 0.0116 | 0.91 |
| Hg a | 0.2041 | 0.9844 | 0.4512 | 0.0077 | 0.0128 | 0.0141 | 0.0115 | 0.91 |
| Hg a | 0.2940 | 0.5180 | 0.0516 | 0.0074 | 0.0124 | 0.0139 | 0.0112 | 0.89 |
| Pb a | 0.4734 | 0.2401 | 0.2135 | 0.0081 | 0.0133 | 0.0203 | 0.0139 | 1.10 |
| Pb a | 0.0352 | 0.2624 | 0.2842 | 0.0078 | 0.0137 | 0.0224 | 0.0146 | 1.16 |
| Pb a | 0.9611 | 0.7331 | 0.7090 | 0.0080 | 0.0125 | 0.0187 | 0.0131 | 1.03 |
| Pb a | 0.5322 | 0.7640 | 0.7900 | 0.0081 | 0.0126 | 0.0194 | 0.0134 | 1.06 |
| Pb a | 0.4644 | 0.2358 | 0.7111 | 0.0078 | 0.0130 | 0.0199 | 0.0136 | 1.07 |
| Pb a | 0.0323 | 0.2636 | 0.7878 | 0.0078 | 0.0130 | 0.0195 | 0.0134 | 1.06 |
| Pb a | 0.9695 | 0.7357 | 0.2109 | 0.0078 | 0.0128 | 0.0180 | 0.0129 | 1.02 |
| Pb a | 0.5365 | 0.7589 | 0.2828 | 0.0080 | 0.0132 | 0.0189 | 0.0133 | 1.05 |

| T (K) | Mean U of O | Mean U of Sr | Mean U of Ba | Mean U of Hg | Mean U of Pb |
| --- | --- | --- | --- | --- | --- |
| 0 | 0.0039 | 0.0017 | 0.0014 | 0.0014 | 0.0014 |
| 100 | 0.0060 | 0.0035 | 0.0036 | 0.0040 | 0.0047 |
| 200 | 0.0094 | 0.0064 | 0.0068 | 0.0077 | 0.0091 |
| 300 | 0.0132 | 0.0095 | 0.0101 | 0.0115 | 0.0135 |
| 400 | 0.0172 | 0.0125 | 0.0133 | 0.0153 | 0.0180 |
| 600 | 0.0252 | 0.0187 | 0.0200 | 0.0229 | 0.0270 |
| 900 | 0.0375 | 0.0280 | 0.0299 | 0.0344 | 0.0404 |

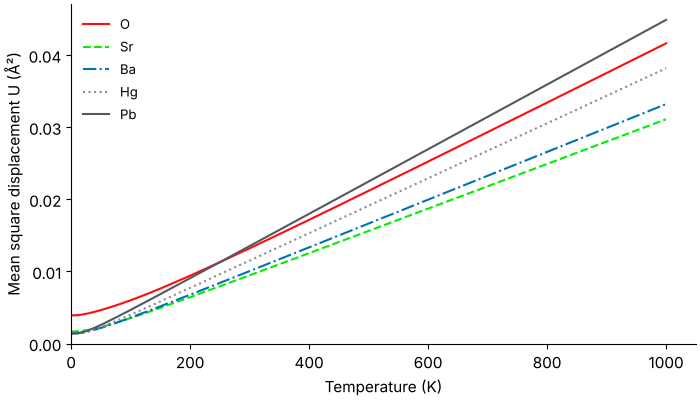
The harmonic mean square displacement along one direction in S6, averaged over directions and over each element's atoms. What remains at 0 K is zero-point motion.

#### The strongest X-ray line, worked through

For 2 −2 0, d = 3.2144 Å, so 2θ = 27.73° and sin θ/λ = 0.1556 per Å. Each element's sum is over its atoms in the calculated cell of 64, and holds their phases and thermal factors.

| Element | f (electrons) | Sum, real part | Imaginary part |
| --- | --- | --- | --- |
| O | 6.38 | 17.339 | −0.210 |
| Sr | 31.91 | −7.808 | −0.174 |
| Ba | 47.48 | −7.802 | 0.388 |
| Hg | 71.75 | −7.459 | 0.183 |
| Pb | 73.17 | −7.555 | −0.131 |

Adding f times each sum gives |F| = 1597.0 electrons. The line's strength is |F|² times the number of equivalent reflections, 2, times the Lorentz and polarisation factor (1 + cos²2θ)/(sin²θ·cos θ) = 32.0. Neutrons have the same form without the factor 1 + cos²2θ.

#### Lines

From 2θ = 3.1° to 70°, 158 distinct reflections reach 1% of the strongest for X-rays or for neutrons. These are the 150 strongest. Reflections that overlap are listed apart.

| h k l | d (Å) | 2θ (°) | Equivalents | X-ray F (electrons) | X-ray strength (strongest = 100) | Neutron F (fm) | Neutron strength (strongest = 100) |
| --- | --- | --- | --- | --- | --- | --- | --- |
| 1 −1 0 | 6.4287 | 13.76 | 2 | 236.2 | 9.3 | 46.4 | 9.2 |
| 0 2 0 | 6.0624 | 14.60 | 2 | 98.5 | 1.4 | 48.8 | 9.1 |
| 0 2 −2 | 5.9262 | 14.94 | 2 | 513.2 | 37.3 | 66.5 | 16.2 |
| 1 1 −2 | 5.4831 | 16.15 | 2 | 60.1 | 0.4 | 65.1 | 13.3 |
| 1 −1 2 | 4.7283 | 18.75 | 2 | 121.6 | 1.3 | 25.1 | 1.5 |
| −1 1 2 | 4.5137 | 19.65 | 2 | 137.4 | 1.5 | 43.1 | 4.0 |
| 0 2 2 | 3.7433 | 23.75 | 2 | 417.3 | 9.5 | 93.1 | 12.8 |
| 1 1 2 | 3.7321 | 23.82 | 2 | 470.3 | 11.9 | 104.8 | 16.1 |
| 1 3 −2 | 3.7305 | 23.83 | 2 | 43.6 | 0.1 | 35.6 | 1.9 |
| 1 −3 2 | 3.7247 | 23.87 | 2 | 240.6 | 3.1 | 20.3 | 0.6 |
| 0 2 −4 | 3.6476 | 24.38 | 2 | 298.2 | 4.6 | 38.2 | 2.1 |
| 2 0 0 | 3.5175 | 25.30 | 2 | 81.3 | 0.3 | 64.1 | 5.4 |
| 1 1 −4 | 3.4895 | 25.51 | 2 | 112.7 | 0.6 | 84.1 | 9.1 |
| 2 0 −2 | 3.4012 | 26.18 | 2 | 635.5 | 17.9 | 171.3 | 36.0 |
| 0 4 −2 | 3.3585 | 26.52 | 2 | 23.6 | 0.0 | 44.6 | 2.4 |
| 1 3 0 | 3.3359 | 26.70 | 2 | 776.7 | 25.6 | 127.1 | 19.1 |
| 0 0 4 | 3.3179 | 26.85 | 2 | 735.3 | 22.7 | 103.2 | 12.4 |
| 2 −2 0 | 3.2144 | 27.73 | 2 | 1597.0 | 100.0 | 159.5 | 27.9 |
| 1 3 −4 | 3.1738 | 28.09 | 2 | 961.0 | 35.2 | 54.5 | 3.2 |
| 2 2 −2 | 3.1091 | 28.69 | 2 | 143.7 | 0.8 | 60.3 | 3.7 |
| 0 4 0 | 3.0312 | 29.44 | 2 | 1471.3 | 74.7 | 107.9 | 11.4 |
| 1 −1 4 | 3.0058 | 29.70 | 2 | 1442.8 | 70.5 | 92.1 | 8.2 |
| 0 4 −4 | 2.9631 | 30.14 | 2 | 1177.6 | 45.5 | 160.1 | 24.1 |
| 2 2 0 | 2.8955 | 30.86 | 2 | 1541.6 | 74.2 | 330.6 | 98.1 |
| −1 3 2 | 2.8949 | 30.86 | 2 | 327.1 | 3.3 | 120.0 | 12.9 |
| −1 1 4 | 2.8941 | 30.87 | 2 | 1544.8 | 74.4 | 333.9 | 100.0 |
| 2 0 2 | 2.8793 | 31.03 | 2 | 244.2 | 1.8 | 85.8 | 6.5 |
| −2 2 2 | 2.8415 | 31.46 | 2 | 109.3 | 0.4 | 57.6 | 2.9 |
| 2 2 −4 | 2.7416 | 32.64 | 2 | 1286.2 | 45.7 | 116.9 | 11.0 |
| 2 0 −4 | 2.6970 | 33.19 | 2 | 204.2 | 1.1 | 12.0 | 0.1 |
| 1 3 2 | 2.5542 | 35.11 | 2 | 204.9 | 1.0 | 91.1 | 5.9 |
| 1 −5 2 | 2.5495 | 35.17 | 2 | 49.7 | 0.1 | 69.0 | 3.4 |
| 1 1 4 | 2.5063 | 35.80 | 2 | 23.8 | 0.0 | 94.6 | 6.1 |
| 0 2 4 | 2.4927 | 36.00 | 2 | 227.5 | 1.2 | 7.6 | 0.0 |
| 2 −4 2 | 2.4687 | 36.36 | 2 | 248.2 | 1.3 | 57.5 | 2.2 |
| 0 2 −6 | 2.4451 | 36.73 | 2 | 58.0 | 0.1 | 44.6 | 1.3 |
| 0 4 2 | 2.3943 | 37.53 | 2 | 16.9 | 0.0 | 69.1 | 3.0 |
| 2 4 −2 | 2.3913 | 37.58 | 2 | 359.3 | 2.6 | 14.2 | 0.1 |
| 1 −5 0 | 2.3823 | 37.73 | 2 | 343.9 | 2.4 | 36.0 | 0.8 |
| 1 1 −6 | 2.3809 | 37.75 | 2 | 338.8 | 2.3 | 23.4 | 0.3 |
| 1 −5 4 | 2.3775 | 37.81 | 2 | 1382.0 | 38.3 | 338.5 | 70.6 |
| 2 −2 4 | 2.3642 | 38.03 | 2 | 335.7 | 2.2 | 42.4 | 1.1 |
| 3 −1 0 | 2.3556 | 38.17 | 2 | 37.2 | 0.0 | 69.8 | 3.0 |
| 2 2 2 | 2.3536 | 38.21 | 2 | 148.9 | 0.4 | 74.4 | 3.4 |
| −3 1 2 | 2.3062 | 39.02 | 2 | 110.7 | 0.2 | 47.6 | 1.3 |
| −2 2 4 | 2.2568 | 39.91 | 2 | 1029.9 | 18.9 | 246.9 | 34.1 |
| 3 1 0 | 2.2525 | 39.99 | 2 | 1040.9 | 19.2 | 248.6 | 34.4 |
| 0 6 −2 | 2.2181 | 40.64 | 2 | 451.6 | 3.5 | 48.2 | 1.3 |
| 2 0 4 | 2.2041 | 40.91 | 2 | 288.2 | 1.4 | 82.2 | 3.6 |
| 1 −3 6 | 2.2005 | 40.98 | 2 | 444.2 | 3.3 | 69.4 | 2.6 |
| 3 1 −4 | 2.1556 | 41.88 | 2 | 688.4 | 7.6 | 141.4 | 10.3 |
| −2 4 2 | 2.1533 | 41.92 | 2 | 374.6 | 2.2 | 3.2 | 0.0 |
| 3 −3 0 | 2.1429 | 42.13 | 2 | 418.9 | 2.8 | 10.4 | 0.1 |
| 3 −1 2 | 2.1425 | 42.14 | 2 | 383.8 | 2.3 | 13.3 | 0.1 |
| 1 5 −6 | 2.1213 | 42.59 | 2 | 367.9 | 2.1 | 98.2 | 4.8 |
| 3 3 −2 | 2.0704 | 43.68 | 2 | 416.5 | 2.5 | 132.0 | 8.3 |
| 2 0 −6 | 2.0675 | 43.75 | 2 | 342.3 | 1.7 | 111.4 | 5.9 |
| 2 4 −6 | 2.0559 | 44.01 | 2 | 374.2 | 2.0 | 17.2 | 0.1 |
| −3 1 4 | 2.0360 | 44.46 | 2 | 94.5 | 0.1 | 57.1 | 1.5 |
| 0 6 −6 | 1.9754 | 45.90 | 2 | 380.1 | 1.9 | 152.6 | 10.2 |
| 1 3 4 | 1.9532 | 46.45 | 2 | 1535.4 | 29.8 | 371.8 | 59.2 |
| 2 6 −4 | 1.8652 | 48.78 | 2 | 1398.9 | 22.1 | 267.7 | 28.3 |
| 2 −6 4 | 1.8624 | 48.86 | 2 | 788.0 | 7.0 | 152.7 | 9.2 |
| 1 5 2 | 1.8596 | 48.94 | 2 | 386.9 | 1.7 | 43.5 | 0.7 |
| 1 3 −8 | 1.8558 | 49.05 | 2 | 1388.1 | 21.5 | 294.4 | 33.9 |
| 1 −7 4 | 1.8517 | 49.16 | 2 | 138.1 | 0.2 | 103.7 | 4.2 |
| 2 −6 0 | 1.8507 | 49.19 | 2 | 1463.1 | 23.8 | 285.9 | 31.8 |
| 3 −3 4 | 1.8395 | 49.51 | 2 | 1459.3 | 23.3 | 306.4 | 36.1 |
| 1 7 −4 | 1.8355 | 49.63 | 2 | 525.7 | 3.0 | 157.8 | 9.5 |
| 0 4 −8 | 1.8238 | 49.97 | 2 | 547.4 | 3.2 | 185.2 | 13.0 |
| 2 6 −2 | 1.8235 | 49.98 | 2 | 38.7 | 0.0 | 87.7 | 2.9 |
| 3 −5 2 | 1.8123 | 50.31 | 2 | 384.1 | 1.6 | 92.1 | 3.2 |
| 1 7 −2 | 1.7894 | 51.00 | 2 | 141.2 | 0.2 | 91.0 | 3.0 |
| −2 2 6 | 1.7839 | 51.16 | 2 | 195.0 | 0.4 | 84.9 | 2.6 |
| 1 5 −8 | 1.7704 | 51.58 | 2 | 73.5 | 0.1 | 81.3 | 2.4 |
| −3 3 4 | 1.7632 | 51.81 | 2 | 995.3 | 9.8 | 193.9 | 13.4 |
| 4 0 0 | 1.7587 | 51.95 | 2 | 976.1 | 9.3 | 178.6 | 11.3 |
| 1 7 −6 | 1.7493 | 52.25 | 2 | 178.3 | 0.3 | 108.1 | 4.1 |
| −4 2 2 | 1.7201 | 53.21 | 2 | 391.8 | 1.4 | 59.5 | 1.2 |
| 1 −7 6 | 1.7183 | 53.27 | 2 | 455.9 | 1.9 | 141.4 | 6.8 |
| −3 1 6 | 1.7153 | 53.37 | 2 | 314.6 | 0.9 | 87.6 | 2.6 |
| 4 2 −2 | 1.7148 | 53.39 | 2 | 321.4 | 1.0 | 101.3 | 3.5 |
| 3 −5 4 | 1.7035 | 53.77 | 2 | 43.2 | 0.0 | 107.2 | 3.9 |
| 4 0 −4 | 1.7006 | 53.87 | 2 | 1363.7 | 16.8 | 382.6 | 49.0 |
| −1 3 6 | 1.6945 | 54.08 | 2 | 443.4 | 1.8 | 171.6 | 9.8 |
| 3 3 2 | 1.6930 | 54.13 | 2 | 491.9 | 2.2 | 194.3 | 12.5 |
| 0 6 −8 | 1.6881 | 54.30 | 2 | 417.2 | 1.5 | 154.6 | 7.9 |
| 2 −6 6 | 1.6793 | 54.61 | 2 | 145.1 | 0.2 | 62.7 | 1.3 |
| 0 8 −4 | 1.6792 | 54.61 | 2 | 1284.8 | 14.5 | 295.5 | 28.6 |
| −1 5 4 | 1.6732 | 54.82 | 2 | 1280.7 | 14.2 | 209.2 | 14.2 |
| 1 −5 8 | 1.6683 | 55.00 | 2 | 1223.1 | 12.9 | 260.9 | 22.0 |
| 2 6 0 | 1.6680 | 55.01 | 2 | 787.9 | 5.3 | 100.7 | 3.3 |
| −3 5 2 | 1.6657 | 55.09 | 2 | 40.7 | 0.0 | 88.8 | 2.5 |
| 3 1 4 | 1.6652 | 55.11 | 2 | 1235.0 | 13.1 | 169.7 | 9.3 |
| 3 5 −6 | 1.6650 | 55.12 | 2 | 55.6 | 0.0 | 61.2 | 1.2 |
| −2 6 2 | 1.6622 | 55.22 | 2 | 82.9 | 0.1 | 91.7 | 2.7 |
| 0 0 8 | 1.6589 | 55.33 | 2 | 773.4 | 5.1 | 85.3 | 2.3 |
| 4 −2 2 | 1.6587 | 55.34 | 2 | 75.9 | 0.0 | 80.3 | 2.1 |
| 0 8 −2 | 1.6390 | 56.07 | 2 | 118.0 | 0.1 | 86.5 | 2.3 |
| 1 7 0 | 1.6369 | 56.14 | 2 | 881.7 | 6.4 | 86.9 | 2.4 |
| 2 0 −8 | 1.6312 | 56.36 | 2 | 325.4 | 0.9 | 96.2 | 2.9 |
| 1 −1 8 | 1.6247 | 56.60 | 2 | 857.7 | 5.9 | 118.4 | 4.3 |
| 4 −4 0 | 1.6072 | 57.28 | 2 | 1182.7 | 11.0 | 195.4 | 11.6 |
| 3 5 0 | 1.5930 | 57.84 | 2 | 1065.6 | 8.7 | 173.6 | 9.0 |
| −1 1 8 | 1.5886 | 58.01 | 2 | 996.7 | 7.6 | 124.4 | 4.6 |
| 1 7 −8 | 1.5769 | 58.48 | 2 | 1263.2 | 12.0 | 225.1 | 14.9 |
| 4 2 −6 | 1.5608 | 59.15 | 2 | 478.7 | 1.7 | 82.7 | 2.0 |
| 4 4 −4 | 1.5545 | 59.41 | 2 | 1161.5 | 9.8 | 104.2 | 3.1 |
| 3 1 −8 | 1.5523 | 59.50 | 2 | 1127.9 | 9.2 | 82.5 | 2.0 |
| 1 3 6 | 1.5497 | 59.61 | 2 | 92.1 | 0.1 | 65.4 | 1.2 |
| 4 4 −2 | 1.5380 | 60.11 | 2 | 81.3 | 0.0 | 68.0 | 1.3 |
| 2 −8 2 | 1.5336 | 60.30 | 2 | 479.1 | 1.6 | 209.7 | 12.3 |
| 2 −4 8 | 1.5298 | 60.47 | 2 | 310.4 | 0.7 | 192.4 | 10.3 |
| 3 −7 2 | 1.5260 | 60.63 | 2 | 76.5 | 0.0 | 80.5 | 1.8 |
| 3 −5 6 | 1.5247 | 60.69 | 2 | 422.1 | 1.2 | 175.3 | 8.5 |
| 0 8 0 | 1.5156 | 61.09 | 2 | 1030.0 | 7.2 | 248.3 | 17.0 |
| 3 5 −8 | 1.5068 | 61.49 | 2 | 1219.6 | 10.0 | 340.6 | 31.6 |
| −3 3 6 | 1.5046 | 61.59 | 2 | 155.2 | 0.2 | 83.4 | 1.9 |
| 0 4 6 | 1.5043 | 61.60 | 2 | 256.6 | 0.4 | 113.2 | 3.5 |
| 2 −2 8 | 1.5029 | 61.67 | 2 | 1034.4 | 7.1 | 291.9 | 23.1 |
| 3 −7 4 | 1.4938 | 62.08 | 2 | 1159.1 | 8.8 | 213.1 | 12.2 |
| 2 8 −6 | 1.4794 | 62.76 | 2 | 553.7 | 2.0 | 213.1 | 12.0 |
| 4 −4 4 | 1.4735 | 63.04 | 2 | 45.7 | 0.0 | 66.1 | 1.1 |
| 1 −9 4 | 1.4731 | 63.05 | 2 | 644.1 | 2.6 | 75.7 | 1.5 |
| 1 5 −10 | 1.4724 | 63.09 | 2 | 473.2 | 1.4 | 178.6 | 8.4 |
| 0 4 −10 | 1.4710 | 63.15 | 2 | 227.0 | 0.3 | 78.2 | 1.6 |
| 2 −6 8 | 1.4644 | 63.48 | 2 | 628.0 | 2.5 | 64.7 | 1.1 |
| 0 2 8 | 1.4489 | 64.23 | 2 | 200.3 | 0.2 | 105.7 | 2.9 |
| 4 4 0 | 1.4477 | 64.29 | 2 | 502.2 | 1.5 | 76.2 | 1.5 |
| −2 2 8 | 1.4470 | 64.33 | 2 | 526.1 | 1.7 | 97.1 | 2.4 |
| 2 8 −2 | 1.4419 | 64.58 | 2 | 275.7 | 0.5 | 101.3 | 2.6 |
| 0 2 −10 | 1.4319 | 65.09 | 2 | 297.6 | 0.5 | 139.4 | 4.9 |
| 4 −6 2 | 1.4239 | 65.50 | 2 | 225.3 | 0.3 | 141.7 | 5.0 |
| −4 2 6 | 1.4225 | 65.57 | 2 | 375.3 | 0.8 | 85.4 | 1.8 |
| 5 1 −2 | 1.4210 | 65.65 | 2 | 438.3 | 1.1 | 114.9 | 3.3 |
| −4 4 4 | 1.4208 | 65.66 | 2 | 855.3 | 4.2 | 60.8 | 0.9 |
| 3 5 2 | 1.4198 | 65.71 | 2 | 103.2 | 0.1 | 79.6 | 1.6 |
| 5 −1 0 | 1.4172 | 65.85 | 2 | 854.4 | 4.2 | 54.7 | 0.7 |
| 1 9 −2 | 1.3946 | 67.06 | 2 | 331.5 | 0.6 | 130.3 | 4.1 |
| −1 5 6 | 1.3924 | 67.18 | 2 | 50.5 | 0.0 | 74.0 | 1.3 |
| 2 6 −10 | 1.3867 | 67.49 | 2 | 210.7 | 0.2 | 83.2 | 1.7 |
| 5 1 0 | 1.3788 | 67.93 | 2 | 49.8 | 0.0 | 81.4 | 1.6 |
| −3 7 2 | 1.3759 | 68.09 | 2 | 140.9 | 0.1 | 76.8 | 1.4 |
| 4 −6 4 | 1.3720 | 68.31 | 2 | 258.9 | 0.4 | 104.7 | 2.6 |
| 4 4 −8 | 1.3708 | 68.38 | 2 | 467.1 | 1.2 | 70.2 | 1.2 |
| 3 7 −8 | 1.3674 | 68.57 | 2 | 82.3 | 0.0 | 101.1 | 2.4 |
| 0 8 2 | 1.3560 | 69.23 | 2 | 169.5 | 0.1 | 109.1 | 2.7 |
| 4 6 −6 | 1.3552 | 69.28 | 2 | 461.5 | 1.1 | 80.2 | 1.5 |
| 1 −9 0 | 1.3535 | 69.38 | 2 | 681.2 | 2.4 | 198.2 | 9.0 |
| 3 3 −10 | 1.3520 | 69.47 | 2 | 415.2 | 0.9 | 82.1 | 1.5 |

### Limits

Texture, absorption, anomalous scattering and diffuse scattering are left out. Neutrons are strongly absorbed by natural Hg, and that absorption is left out. No separate long-range electric term is added to the phonons, so the splitting of longitudinal from transverse optical modes is missing at Γ and rough near it.

## Local structure and the atoms' vibrations of polymorph S6

The phonons here are calculated in the learned interatomic potential that was used for the structure search.

Total scattering and X-ray absorption fine structure see distances between atoms, blurred by vibration. Neighbours tend to move together, so the blur is less than their separate motions would give. For two atoms joined by the unit vector d, the mean square relative displacement is σ² = d·U₁·d + d·U₂·d − 2⟨(d·u₁)(d·u₂)⟩, where U is an atom's own mean square displacement and the last term is summed over all the phonons with their phases.

### Polymorph S6

The phonons are the learned potential's, from a supercell of 2048 atoms and a mesh of 10×6×6 wave vectors. Distances are those of its static structure, with no thermal expansion.

#### Near contacts

Each row is a set of contacts that symmetry makes equal, in the first shell of its two elements. Two elements are listed if their shortest distance is within 1.25 times the larger of their nearest-neighbour distances. A shell ends at the widest gap in their distances that begins within 1.35 times the shortest. σ² is in Å². The last column is the share of the two atoms' separate motion at 300 K that their moving together removes.

| Pair | Length (Å) | In the primitive cell | σ² at 20 K | σ² at 100 K | σ² at 200 K | σ² at 300 K | σ² at 450 K | σ² at 600 K | Correlation |
| --- | --- | --- | --- | --- | --- | --- | --- | --- | --- |
| Sr–O | 2.423 | 1 | 0.0034 | 0.0037 | 0.0048 | 0.0062 | 0.0085 | 0.0110 | 60% |
| Sr–O | 2.424 | 1 | 0.0034 | 0.0037 | 0.0048 | 0.0062 | 0.0085 | 0.0110 | 60% |
| Sr–O | 2.427 | 1 | 0.0034 | 0.0037 | 0.0048 | 0.0062 | 0.0085 | 0.0110 | 59% |
| Sr–O | 2.427 | 1 | 0.0041 | 0.0044 | 0.0056 | 0.0072 | 0.0101 | 0.0131 | 70% |
| Sr–O | 2.434 | 1 | 0.0035 | 0.0038 | 0.0049 | 0.0063 | 0.0088 | 0.0113 | 59% |
| Sr–O | 2.434 | 1 | 0.0035 | 0.0038 | 0.0049 | 0.0063 | 0.0087 | 0.0112 | 59% |
| Sr–O | 2.436 | 1 | 0.0035 | 0.0038 | 0.0049 | 0.0064 | 0.0088 | 0.0114 | 59% |
| Sr–O | 2.441 | 1 | 0.0035 | 0.0038 | 0.0050 | 0.0065 | 0.0090 | 0.0116 | 58% |
| Sr–O | 2.462 | 1 | 0.0044 | 0.0047 | 0.0060 | 0.0079 | 0.0111 | 0.0145 | 67% |
| Sr–O | 2.469 | 1 | 0.0044 | 0.0047 | 0.0062 | 0.0081 | 0.0114 | 0.0148 | 65% |
| Sr–O | 2.479 | 1 | 0.0038 | 0.0044 | 0.0061 | 0.0082 | 0.0116 | 0.0150 | 55% |
| Sr–O | 2.481 | 1 | 0.0045 | 0.0049 | 0.0064 | 0.0085 | 0.0120 | 0.0156 | 64% |
| Sr–O | 2.484 | 1 | 0.0044 | 0.0048 | 0.0063 | 0.0083 | 0.0117 | 0.0152 | 63% |
| Sr–O | 2.487 | 1 | 0.0046 | 0.0050 | 0.0065 | 0.0087 | 0.0123 | 0.0160 | 64% |
| Sr–O | 2.488 | 1 | 0.0046 | 0.0050 | 0.0066 | 0.0088 | 0.0124 | 0.0162 | 63% |
| Sr–O | 2.492 | 1 | 0.0047 | 0.0050 | 0.0067 | 0.0089 | 0.0126 | 0.0164 | 64% |
| Sr–O | 2.507 | 1 | 0.0048 | 0.0053 | 0.0071 | 0.0095 | 0.0134 | 0.0175 | 62% |
| Sr–O | 2.510 | 1 | 0.0046 | 0.0051 | 0.0068 | 0.0092 | 0.0129 | 0.0169 | 61% |
| Sr–O | 2.511 | 1 | 0.0046 | 0.0051 | 0.0068 | 0.0090 | 0.0128 | 0.0166 | 61% |
| Sr–O | 2.513 | 1 | 0.0046 | 0.0050 | 0.0068 | 0.0090 | 0.0127 | 0.0166 | 61% |
| Sr–O | 2.516 | 1 | 0.0046 | 0.0051 | 0.0069 | 0.0092 | 0.0130 | 0.0169 | 60% |
| Sr–O | 2.518 | 1 | 0.0046 | 0.0051 | 0.0068 | 0.0091 | 0.0129 | 0.0168 | 60% |
| Sr–O | 2.521 | 1 | 0.0047 | 0.0053 | 0.0072 | 0.0096 | 0.0137 | 0.0178 | 60% |
| Sr–O | 2.521 | 1 | 0.0047 | 0.0052 | 0.0070 | 0.0093 | 0.0132 | 0.0172 | 60% |
| Sr–O | 2.570 | 1 | 0.0046 | 0.0052 | 0.0071 | 0.0095 | 0.0135 | 0.0176 | 51% |
| Sr–O | 2.573 | 1 | 0.0047 | 0.0053 | 0.0073 | 0.0098 | 0.0140 | 0.0182 | 52% |
| Sr–O | 2.575 | 1 | 0.0047 | 0.0053 | 0.0073 | 0.0098 | 0.0139 | 0.0181 | 52% |
| Sr–O | 2.575 | 1 | 0.0047 | 0.0053 | 0.0073 | 0.0098 | 0.0138 | 0.0181 | 52% |
| Sr–O | 2.579 | 1 | 0.0047 | 0.0053 | 0.0073 | 0.0099 | 0.0140 | 0.0183 | 51% |
| Sr–O | 2.581 | 1 | 0.0047 | 0.0053 | 0.0074 | 0.0099 | 0.0141 | 0.0184 | 51% |
| Sr–O | 2.595 | 1 | 0.0050 | 0.0058 | 0.0081 | 0.0111 | 0.0158 | 0.0207 | 51% |
| Sr–O | 2.606 | 1 | 0.0051 | 0.0060 | 0.0085 | 0.0116 | 0.0167 | 0.0218 | 50% |
| Sr–O | 2.608 | 1 | 0.0051 | 0.0060 | 0.0085 | 0.0117 | 0.0167 | 0.0219 | 49% |
| Sr–O | 2.609 | 1 | 0.0051 | 0.0060 | 0.0085 | 0.0117 | 0.0167 | 0.0219 | 49% |
| Sr–O | 2.610 | 1 | 0.0049 | 0.0057 | 0.0080 | 0.0109 | 0.0155 | 0.0203 | 46% |
| Sr–O | 2.619 | 1 | 0.0052 | 0.0062 | 0.0090 | 0.0123 | 0.0177 | 0.0232 | 48% |
| Sr–O | 2.619 | 1 | 0.0051 | 0.0060 | 0.0085 | 0.0116 | 0.0167 | 0.0218 | 42% |
| Sr–O | 2.635 | 1 | 0.0054 | 0.0065 | 0.0095 | 0.0131 | 0.0189 | 0.0248 | 43% |
| Sr–O | 2.673 | 1 | 0.0059 | 0.0073 | 0.0111 | 0.0155 | 0.0225 | 0.0296 | 40% |
| Sr–O | 2.678 | 1 | 0.0058 | 0.0072 | 0.0108 | 0.0151 | 0.0219 | 0.0288 | 38% |
| Sr–O | 2.696 | 1 | 0.0058 | 0.0071 | 0.0106 | 0.0147 | 0.0213 | 0.0280 | 38% |
| Sr–O | 2.706 | 1 | 0.0058 | 0.0072 | 0.0108 | 0.0151 | 0.0218 | 0.0287 | 36% |
| Sr–O | 2.709 | 1 | 0.0059 | 0.0073 | 0.0111 | 0.0155 | 0.0224 | 0.0295 | 36% |
| Sr–O | 2.709 | 1 | 0.0059 | 0.0074 | 0.0111 | 0.0155 | 0.0225 | 0.0296 | 35% |
| Sr–O | 2.715 | 1 | 0.0058 | 0.0073 | 0.0110 | 0.0153 | 0.0222 | 0.0292 | 34% |
| Sr–O | 2.716 | 1 | 0.0061 | 0.0077 | 0.0117 | 0.0164 | 0.0238 | 0.0314 | 34% |
| Sr–O | 2.717 | 1 | 0.0060 | 0.0075 | 0.0114 | 0.0159 | 0.0231 | 0.0304 | 34% |
| Sr–O | 2.813 | 1 | 0.0068 | 0.0095 | 0.0153 | 0.0217 | 0.0318 | 0.0420 | 19% |
| Ba–O | 2.518 | 1 | 0.0032 | 0.0035 | 0.0045 | 0.0058 | 0.0081 | 0.0104 | 63% |
| Ba–O | 2.545 | 1 | 0.0041 | 0.0044 | 0.0057 | 0.0075 | 0.0106 | 0.0137 | 67% |
| Ba–O | 2.556 | 1 | 0.0042 | 0.0045 | 0.0060 | 0.0079 | 0.0111 | 0.0145 | 67% |
| Ba–O | 2.558 | 1 | 0.0042 | 0.0046 | 0.0060 | 0.0080 | 0.0113 | 0.0146 | 67% |
| Ba–O | 2.558 | 1 | 0.0043 | 0.0046 | 0.0061 | 0.0081 | 0.0114 | 0.0149 | 67% |
| Ba–O | 2.560 | 1 | 0.0042 | 0.0046 | 0.0060 | 0.0080 | 0.0112 | 0.0146 | 66% |
| Ba–O | 2.565 | 1 | 0.0043 | 0.0046 | 0.0061 | 0.0081 | 0.0114 | 0.0149 | 66% |
| Ba–O | 2.565 | 1 | 0.0043 | 0.0046 | 0.0061 | 0.0081 | 0.0114 | 0.0148 | 66% |
| Ba–O | 2.568 | 1 | 0.0035 | 0.0040 | 0.0055 | 0.0073 | 0.0103 | 0.0133 | 61% |
| Ba–O | 2.570 | 1 | 0.0035 | 0.0040 | 0.0055 | 0.0073 | 0.0103 | 0.0133 | 61% |
| Ba–O | 2.570 | 1 | 0.0035 | 0.0041 | 0.0055 | 0.0074 | 0.0103 | 0.0135 | 61% |
| Ba–O | 2.572 | 1 | 0.0036 | 0.0041 | 0.0056 | 0.0074 | 0.0104 | 0.0135 | 61% |
| Ba–O | 2.575 | 1 | 0.0036 | 0.0041 | 0.0056 | 0.0075 | 0.0106 | 0.0138 | 60% |
| Ba–O | 2.582 | 1 | 0.0035 | 0.0041 | 0.0056 | 0.0074 | 0.0104 | 0.0135 | 60% |
| Ba–O | 2.584 | 1 | 0.0036 | 0.0041 | 0.0057 | 0.0076 | 0.0107 | 0.0139 | 59% |
| Ba–O | 2.617 | 1 | 0.0045 | 0.0050 | 0.0068 | 0.0092 | 0.0130 | 0.0170 | 63% |
| Ba–O | 2.620 | 1 | 0.0045 | 0.0050 | 0.0069 | 0.0093 | 0.0132 | 0.0172 | 63% |
| Ba–O | 2.621 | 1 | 0.0045 | 0.0051 | 0.0070 | 0.0094 | 0.0133 | 0.0174 | 63% |
| Ba–O | 2.622 | 1 | 0.0047 | 0.0052 | 0.0071 | 0.0096 | 0.0136 | 0.0178 | 62% |
| Ba–O | 2.622 | 1 | 0.0045 | 0.0051 | 0.0069 | 0.0093 | 0.0132 | 0.0173 | 63% |
| Ba–O | 2.630 | 1 | 0.0046 | 0.0052 | 0.0072 | 0.0097 | 0.0139 | 0.0181 | 63% |
| Ba–O | 2.644 | 1 | 0.0047 | 0.0054 | 0.0075 | 0.0102 | 0.0145 | 0.0190 | 61% |
| Ba–O | 2.649 | 1 | 0.0048 | 0.0054 | 0.0075 | 0.0102 | 0.0146 | 0.0191 | 61% |
| Ba–O | 2.675 | 1 | 0.0049 | 0.0055 | 0.0078 | 0.0106 | 0.0152 | 0.0199 | 59% |
| Ba–O | 2.676 | 1 | 0.0043 | 0.0050 | 0.0070 | 0.0094 | 0.0134 | 0.0175 | 56% |
| Ba–O | 2.682 | 1 | 0.0043 | 0.0050 | 0.0069 | 0.0093 | 0.0131 | 0.0172 | 58% |
| Ba–O | 2.724 | 1 | 0.0046 | 0.0055 | 0.0079 | 0.0109 | 0.0155 | 0.0204 | 51% |
| Ba–O | 2.732 | 1 | 0.0046 | 0.0056 | 0.0080 | 0.0109 | 0.0156 | 0.0204 | 49% |
| Ba–O | 2.734 | 1 | 0.0047 | 0.0056 | 0.0081 | 0.0110 | 0.0158 | 0.0207 | 48% |
| Ba–O | 2.734 | 1 | 0.0047 | 0.0056 | 0.0081 | 0.0111 | 0.0159 | 0.0208 | 49% |
| Ba–O | 2.737 | 1 | 0.0047 | 0.0056 | 0.0080 | 0.0110 | 0.0157 | 0.0206 | 47% |
| Ba–O | 2.740 | 1 | 0.0047 | 0.0057 | 0.0082 | 0.0112 | 0.0160 | 0.0210 | 48% |
| Ba–O | 2.744 | 1 | 0.0048 | 0.0058 | 0.0083 | 0.0114 | 0.0164 | 0.0215 | 52% |
| Ba–O | 2.796 | 1 | 0.0052 | 0.0064 | 0.0094 | 0.0131 | 0.0189 | 0.0248 | 46% |
| Ba–O | 2.824 | 1 | 0.0054 | 0.0068 | 0.0102 | 0.0143 | 0.0206 | 0.0271 | 41% |
| Ba–O | 2.831 | 1 | 0.0055 | 0.0069 | 0.0104 | 0.0145 | 0.0210 | 0.0277 | 41% |
| Ba–O | 2.837 | 1 | 0.0056 | 0.0072 | 0.0110 | 0.0154 | 0.0224 | 0.0295 | 40% |
| Ba–O | 2.841 | 1 | 0.0055 | 0.0071 | 0.0108 | 0.0151 | 0.0218 | 0.0287 | 39% |
| Ba–O | 2.843 | 1 | 0.0053 | 0.0068 | 0.0104 | 0.0145 | 0.0209 | 0.0275 | 37% |
| Ba–O | 2.843 | 1 | 0.0055 | 0.0071 | 0.0108 | 0.0151 | 0.0218 | 0.0287 | 39% |
| Ba–O | 2.854 | 1 | 0.0057 | 0.0074 | 0.0113 | 0.0159 | 0.0230 | 0.0304 | 37% |
| Ba–O | 2.870 | 1 | 0.0056 | 0.0071 | 0.0108 | 0.0151 | 0.0220 | 0.0289 | 36% |
| Ba–O | 2.892 | 1 | 0.0056 | 0.0072 | 0.0109 | 0.0153 | 0.0222 | 0.0292 | 35% |
| Ba–O | 2.908 | 1 | 0.0057 | 0.0075 | 0.0117 | 0.0164 | 0.0239 | 0.0315 | 30% |
| Ba–O | 2.917 | 1 | 0.0057 | 0.0077 | 0.0119 | 0.0168 | 0.0245 | 0.0323 | 29% |
| Ba–O | 2.918 | 1 | 0.0056 | 0.0077 | 0.0120 | 0.0169 | 0.0246 | 0.0324 | 28% |
| Ba–O | 2.925 | 1 | 0.0058 | 0.0078 | 0.0122 | 0.0172 | 0.0250 | 0.0330 | 28% |
| Ba–O | 2.933 | 1 | 0.0059 | 0.0080 | 0.0125 | 0.0176 | 0.0257 | 0.0339 | 28% |
| Hg–O | 1.976 | 1 | 0.0019 | 0.0019 | 0.0020 | 0.0022 | 0.0026 | 0.0031 | 87% |
| Hg–O | 1.977 | 1 | 0.0019 | 0.0019 | 0.0020 | 0.0022 | 0.0026 | 0.0032 | 87% |
| Hg–O | 1.979 | 1 | 0.0019 | 0.0019 | 0.0020 | 0.0022 | 0.0026 | 0.0032 | 87% |
| Hg–O | 1.980 | 1 | 0.0019 | 0.0019 | 0.0020 | 0.0022 | 0.0027 | 0.0032 | 87% |
| Hg–O | 1.980 | 1 | 0.0019 | 0.0019 | 0.0020 | 0.0022 | 0.0027 | 0.0032 | 86% |
| Hg–O | 1.980 | 1 | 0.0019 | 0.0019 | 0.0020 | 0.0022 | 0.0026 | 0.0032 | 86% |
| Hg–O | 1.983 | 1 | 0.0019 | 0.0019 | 0.0020 | 0.0022 | 0.0027 | 0.0033 | 86% |
| Hg–O | 1.983 | 1 | 0.0019 | 0.0019 | 0.0020 | 0.0022 | 0.0027 | 0.0033 | 86% |
| Hg–O | 1.996 | 1 | 0.0020 | 0.0020 | 0.0021 | 0.0023 | 0.0029 | 0.0035 | 86% |
| Hg–O | 1.996 | 1 | 0.0020 | 0.0020 | 0.0021 | 0.0023 | 0.0029 | 0.0035 | 86% |
| Hg–O | 1.998 | 1 | 0.0020 | 0.0020 | 0.0021 | 0.0024 | 0.0029 | 0.0035 | 86% |
| Hg–O | 1.998 | 1 | 0.0020 | 0.0020 | 0.0021 | 0.0024 | 0.0029 | 0.0035 | 86% |
| Hg–O | 1.999 | 1 | 0.0020 | 0.0020 | 0.0021 | 0.0024 | 0.0029 | 0.0036 | 86% |
| Hg–O | 2.000 | 1 | 0.0020 | 0.0020 | 0.0021 | 0.0024 | 0.0029 | 0.0036 | 86% |
| Hg–O | 2.000 | 1 | 0.0020 | 0.0020 | 0.0021 | 0.0024 | 0.0029 | 0.0036 | 86% |
| Hg–O | 2.004 | 1 | 0.0021 | 0.0021 | 0.0022 | 0.0024 | 0.0030 | 0.0037 | 85% |
| Pb–O | 2.089 | 1 | 0.0022 | 0.0022 | 0.0024 | 0.0027 | 0.0034 | 0.0043 | 84% |
| Pb–O | 2.093 | 1 | 0.0022 | 0.0022 | 0.0024 | 0.0028 | 0.0035 | 0.0043 | 83% |
| Pb–O | 2.094 | 1 | 0.0022 | 0.0022 | 0.0024 | 0.0028 | 0.0035 | 0.0043 | 83% |
| Pb–O | 2.095 | 1 | 0.0022 | 0.0022 | 0.0024 | 0.0028 | 0.0035 | 0.0044 | 83% |
| Pb–O | 2.097 | 1 | 0.0022 | 0.0022 | 0.0024 | 0.0028 | 0.0035 | 0.0044 | 83% |
| Pb–O | 2.097 | 1 | 0.0022 | 0.0022 | 0.0024 | 0.0028 | 0.0036 | 0.0044 | 83% |
| Pb–O | 2.103 | 1 | 0.0022 | 0.0023 | 0.0025 | 0.0029 | 0.0036 | 0.0045 | 83% |
| Pb–O | 2.105 | 1 | 0.0022 | 0.0023 | 0.0025 | 0.0029 | 0.0037 | 0.0046 | 83% |
| Pb–O | 2.238 | 1 | 0.0032 | 0.0033 | 0.0039 | 0.0049 | 0.0067 | 0.0085 | 86% |
| Pb–O | 2.240 | 1 | 0.0032 | 0.0033 | 0.0040 | 0.0050 | 0.0068 | 0.0087 | 87% |
| Pb–O | 2.240 | 1 | 0.0032 | 0.0033 | 0.0039 | 0.0049 | 0.0067 | 0.0085 | 84% |
| Pb–O | 2.241 | 1 | 0.0032 | 0.0034 | 0.0040 | 0.0050 | 0.0068 | 0.0088 | 84% |
| Pb–O | 2.241 | 1 | 0.0032 | 0.0033 | 0.0040 | 0.0050 | 0.0068 | 0.0087 | 85% |
| Pb–O | 2.242 | 1 | 0.0032 | 0.0033 | 0.0040 | 0.0050 | 0.0068 | 0.0087 | 86% |
| Pb–O | 2.242 | 1 | 0.0033 | 0.0034 | 0.0040 | 0.0051 | 0.0069 | 0.0089 | 85% |
| Pb–O | 2.242 | 1 | 0.0033 | 0.0034 | 0.0040 | 0.0051 | 0.0069 | 0.0088 | 85% |
| Pb–O | 2.243 | 1 | 0.0033 | 0.0034 | 0.0040 | 0.0051 | 0.0069 | 0.0088 | 84% |
| Pb–O | 2.244 | 1 | 0.0033 | 0.0034 | 0.0041 | 0.0051 | 0.0070 | 0.0090 | 84% |
| Pb–O | 2.244 | 1 | 0.0032 | 0.0034 | 0.0040 | 0.0050 | 0.0068 | 0.0088 | 84% |
| Pb–O | 2.246 | 1 | 0.0033 | 0.0035 | 0.0041 | 0.0052 | 0.0072 | 0.0092 | 87% |
| Pb–O | 2.246 | 1 | 0.0033 | 0.0034 | 0.0040 | 0.0051 | 0.0069 | 0.0088 | 85% |
| Pb–O | 2.246 | 1 | 0.0033 | 0.0034 | 0.0040 | 0.0051 | 0.0069 | 0.0089 | 85% |
| Pb–O | 2.250 | 1 | 0.0033 | 0.0034 | 0.0041 | 0.0051 | 0.0070 | 0.0090 | 84% |
| Pb–O | 2.254 | 1 | 0.0034 | 0.0035 | 0.0042 | 0.0054 | 0.0073 | 0.0094 | 84% |

Where a shell is narrow, a measurement sees its thermal σ² and the static variance of its lengths added together. By kind, and split at any gap of over 0.2 Å, these are:

| Pair | Contacts in the primitive cell | Mean length (Å) | Static variance (Å²) | Thermal σ² at 20 K (Å²) | At 300 K | Range of lengths (Å) | Range of σ² at 300 K |
| --- | --- | --- | --- | --- | --- | --- | --- |
| Sr–O | 48 | 2.560 | 0.0099 | 0.0048 | 0.0105 | 2.423 to 2.813 | 0.0062 to 0.0217 |
| Ba–O | 48 | 2.702 | 0.0165 | 0.0047 | 0.0110 | 2.518 to 2.933 | 0.0058 to 0.0176 |
| Hg–O | 16 | 1.989 | 0.0001 | 0.0020 | 0.0023 | 1.976 to 2.004 | 0.0022 to 0.0024 |
| Pb–O | 24 | 2.195 | 0.0048 | 0.0029 | 0.0043 | 2.089 to 2.254 | 0.0027 to 0.0054 |

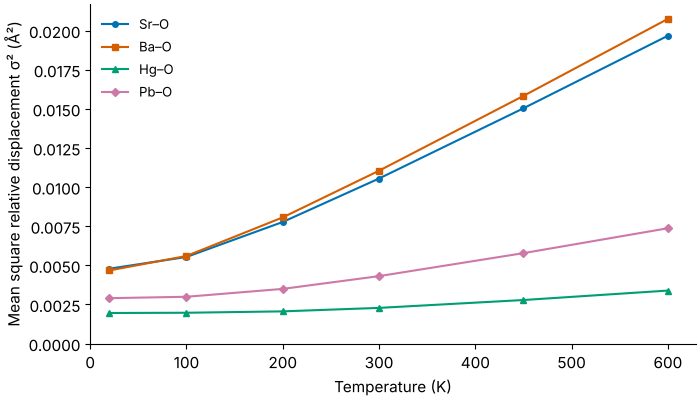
The mean σ² of each kind of near contact in S6. A stiff bond has a small value that rises slowly.

#### Pair distribution

Every pair within 13.5 Å adds a Gaussian of variance σ² at its distance. With ρᵢⱼ(r) the pairs of two elements per Å and per atom, each counted from both of its atoms, ρ the atoms per Å³ and w an element's weight, G(r) = Σ wᵢ·wⱼ·ρᵢⱼ(r)/(⟨w⟩²·r) − 4πr·ρ. Here ρ = 1/19.704. For X-rays w is taken as the atomic number, and for neutrons it is the natural element's scattering length in pymatgen's table. At 300 K, in 1/Å²:

| r (Å) | X-rays | neutrons |
| --- | --- | --- |
| 1.20 | −0.77 | −0.77 |
| 1.30 | −0.83 | −0.83 |
| 1.40 | −0.89 | −0.89 |
| 1.50 | −0.96 | −0.96 |
| 1.60 | −1.02 | −1.02 |
| 1.70 | −1.08 | −1.08 |
| 1.80 | −1.15 | −1.15 |
| 1.90 | −1.01 | −0.64 |
| 2.00 | −0.20 | 1.77 |
| 2.10 | −0.72 | 0.01 |
| 2.20 | −0.80 | −0.13 |
| 2.30 | −0.95 | −0.31 |
| 2.40 | −1.14 | −0.40 |
| 2.50 | −0.88 | 0.29 |
| 2.60 | −0.83 | 0.29 |
| 2.70 | −1.08 | −0.27 |
| 2.80 | −1.29 | −0.63 |
| 2.90 | −1.43 | −0.70 |
| 3.00 | −1.57 | −0.67 |
| 3.10 | −1.71 | −0.76 |
| 3.20 | −1.78 | −1.05 |
| 3.30 | −1.40 | −1.07 |
| 3.40 | 0.00 | −0.44 |
| 3.50 | 1.41 | 0.37 |
| 3.60 | 3.84 | 1.43 |
| 3.70 | 5.83 | 2.30 |
| 3.80 | 6.47 | 2.74 |
| 3.90 | 5.25 | 2.52 |
| 4.00 | 2.71 | 1.59 |
| 4.10 | 0.92 | 0.53 |
| 4.20 | 0.34 | 0.07 |
| 4.30 | −0.12 | −0.28 |
| 4.40 | −1.27 | −0.85 |
| 4.50 | −2.06 | −1.15 |
| 4.60 | −2.27 | −1.17 |
| 4.70 | −2.31 | −1.16 |
| 4.80 | −2.21 | −1.03 |
| 4.90 | −1.86 | −0.72 |
| 5.00 | −1.33 | −0.40 |
| 5.10 | −0.66 | −0.22 |
| 5.20 | 0.00 | −0.02 |
| 5.30 | 0.22 | 0.21 |
| 5.40 | −0.40 | 0.15 |
| 5.50 | −1.21 | −0.18 |
| 5.60 | −1.55 | −0.45 |
| 5.70 | −1.59 | −0.59 |
| 5.80 | −1.65 | −0.63 |
| 5.90 | −1.80 | −0.56 |
| 6.00 | −1.74 | −0.36 |
| 6.10 | −1.01 | 0.02 |
| 6.20 | 0.34 | 0.46 |
| 6.30 | 1.79 | 0.81 |
| 6.40 | 2.83 | 0.95 |
| 6.50 | 3.17 | 0.79 |
| 6.60 | 2.78 | 0.46 |
| 6.70 | 1.89 | 0.17 |
| 6.80 | 0.96 | −0.05 |
| 6.90 | 0.24 | −0.29 |
| 7.00 | −0.29 | −0.53 |
| 7.10 | −0.39 | −0.51 |
| 7.20 | −0.08 | −0.23 |
| 7.30 | 0.66 | 0.32 |
| 7.40 | 1.79 | 1.08 |
| 7.50 | 2.52 | 1.64 |
| 7.60 | 2.36 | 1.78 |
| 7.70 | 1.42 | 1.42 |
| 7.80 | −0.19 | 0.47 |
| 7.90 | −1.77 | −0.50 |
| 8.00 | −2.50 | −0.93 |

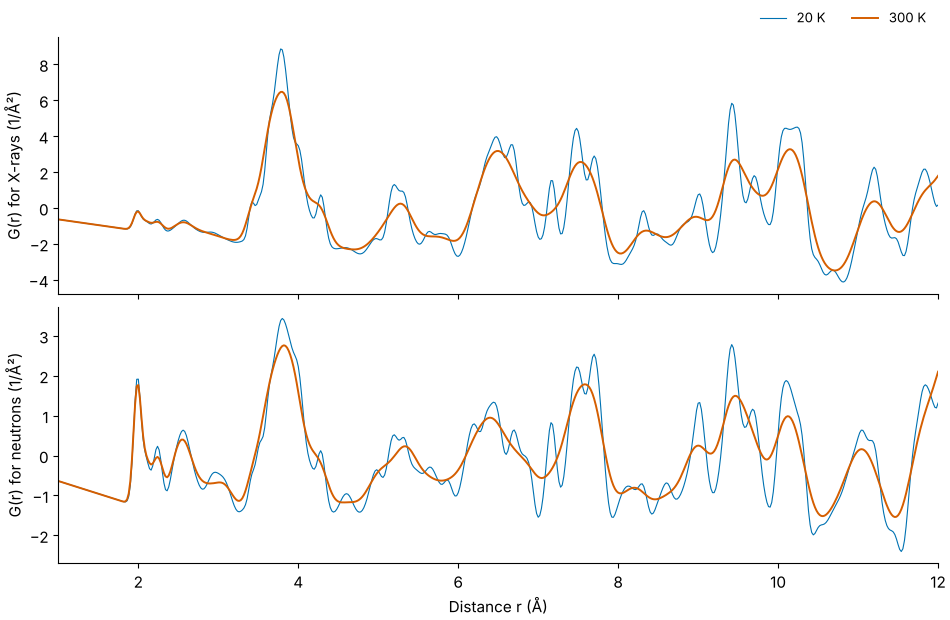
The reduced pair distribution function of S6 at 20 and 300 K, weighted for X-rays and for neutrons. The peaks' widths come from harmonic vibration alone, with no instrument's blur.

#### Kinetic energies and isotopes

An atom's kinetic energy K is half of its share of every mode's energy, and its mean force constant is its mass times its mean square angular frequency. K exceeds the classical 3kT/2 by an amount that, when hot, goes as the force constant over the mass, so among one element's sites the stiffest draws the heavy isotopes most. Modes too soft to count elsewhere are given their classical energy here. For a nominal isotope one unit heavier than the element's mean mass m, whether or not it has one, ln β = (K/kT − 3/2)/(m + 1), to first order in the mass. For the first site below at 300 K that is (47.203/25.852 − 1.5)/(16.00 + 1) = 19.17×10⁻³. Between two phases at equilibrium the difference of their 1000 ln β is the vibrational part of the fractionation, per thousand. In the heaviest elements the nucleus's size matters more.

| Element | Atoms | Nearest neighbour (Å) | K at 20 K (meV) | K at 300 K | K at 600 K | Force constant (N/m) | 1000 ln β at 300 K | At 600 K |
| --- | --- | --- | --- | --- | --- | --- | --- | --- |
| O | 1 | 2.242 | 31.063 | 47.203 | 81.934 | 113 | 19.17 | 4.98 |
| O | 1 | 1.979 | 34.440 | 50.095 | 83.642 | 159 | 25.75 | 6.92 |
| O | 1 | 2.240 | 31.101 | 47.206 | 81.934 | 113 | 19.18 | 4.98 |
| O | 1 | 1.980 | 34.815 | 50.232 | 83.710 | 160 | 26.06 | 7.00 |
| O | 1 | 2.093 | 34.224 | 49.473 | 83.234 | 147 | 24.34 | 6.46 |
| O | 1 | 1.996 | 32.215 | 48.689 | 82.833 | 137 | 22.55 | 6.00 |
| O | 1 | 2.105 | 33.317 | 48.958 | 82.946 | 140 | 23.16 | 6.13 |
| O | 1 | 2.000 | 32.185 | 48.635 | 82.800 | 136 | 22.43 | 5.97 |
| O | 1 | 2.241 | 31.030 | 47.174 | 81.918 | 112 | 19.10 | 4.96 |
| O | 1 | 1.980 | 34.738 | 50.193 | 83.689 | 160 | 25.97 | 6.98 |
| O | 1 | 2.241 | 30.925 | 47.128 | 81.894 | 112 | 19.00 | 4.94 |
| O | 1 | 1.977 | 34.845 | 50.291 | 83.749 | 161 | 26.20 | 7.05 |
| O | 1 | 2.103 | 33.805 | 49.195 | 83.074 | 143 | 23.70 | 6.28 |
| O | 1 | 1.999 | 32.092 | 48.605 | 82.785 | 136 | 22.36 | 5.95 |
| O | 1 | 2.097 | 34.517 | 49.563 | 83.274 | 148 | 24.54 | 6.51 |
| O | 1 | 1.998 | 32.208 | 48.668 | 82.820 | 137 | 22.51 | 5.99 |
| O | 1 | 2.242 | 30.964 | 47.152 | 81.907 | 112 | 19.06 | 4.95 |
| O | 1 | 1.976 | 34.694 | 50.233 | 83.719 | 161 | 26.07 | 7.01 |
| O | 1 | 2.243 | 30.949 | 47.144 | 81.903 | 112 | 19.04 | 4.95 |
| O | 1 | 1.983 | 34.569 | 50.081 | 83.624 | 158 | 25.72 | 6.90 |
| O | 1 | 2.094 | 33.786 | 49.260 | 83.118 | 144 | 23.85 | 6.33 |
| O | 1 | 2.000 | 32.253 | 48.652 | 82.806 | 136 | 22.47 | 5.97 |
| O | 1 | 2.097 | 33.945 | 49.290 | 83.128 | 144 | 23.92 | 6.34 |
| O | 1 | 1.998 | 32.090 | 48.625 | 82.798 | 136 | 22.41 | 5.96 |
| O | 1 | 2.238 | 31.160 | 47.251 | 81.960 | 113 | 19.28 | 5.01 |
| O | 1 | 1.980 | 35.348 | 50.469 | 83.835 | 164 | 26.60 | 7.14 |
| O | 1 | 2.240 | 31.110 | 47.244 | 81.958 | 113 | 19.26 | 5.01 |
| O | 1 | 1.983 | 33.614 | 49.694 | 83.422 | 153 | 24.84 | 6.67 |
| O | 1 | 2.089 | 35.168 | 49.921 | 83.470 | 153 | 25.36 | 6.73 |
| O | 1 | 2.004 | 31.643 | 48.385 | 82.662 | 132 | 21.86 | 5.81 |
| O | 1 | 2.095 | 34.223 | 49.441 | 83.212 | 147 | 24.27 | 6.44 |
| O | 1 | 1.996 | 32.119 | 48.672 | 82.828 | 137 | 22.51 | 6.00 |
| Sr | 1 | 2.436 | 13.178 | 40.466 | 78.410 | 119 | 0.74 | 0.19 |
| Sr | 1 | 2.423 | 13.094 | 40.448 | 78.401 | 118 | 0.73 | 0.18 |
| Sr | 1 | 2.434 | 13.277 | 40.485 | 78.420 | 121 | 0.75 | 0.19 |
| Sr | 1 | 2.434 | 13.246 | 40.478 | 78.416 | 120 | 0.74 | 0.19 |
| Sr | 1 | 2.424 | 13.199 | 40.469 | 78.412 | 119 | 0.74 | 0.19 |
| Sr | 1 | 2.441 | 13.213 | 40.467 | 78.411 | 119 | 0.74 | 0.19 |
| Sr | 1 | 2.427 | 12.774 | 40.383 | 78.368 | 113 | 0.70 | 0.18 |
| Sr | 1 | 2.427 | 13.183 | 40.460 | 78.407 | 119 | 0.73 | 0.19 |
| Ba | 1 | 2.558 | 9.962 | 39.792 | 78.068 | 112 | 0.28 | 0.07 |
| Ba | 1 | 2.565 | 9.937 | 39.785 | 78.065 | 111 | 0.28 | 0.07 |
| Ba | 1 | 2.560 | 9.996 | 39.800 | 78.072 | 113 | 0.29 | 0.07 |
| Ba | 1 | 2.558 | 9.953 | 39.793 | 78.069 | 112 | 0.28 | 0.07 |
| Ba | 1 | 2.556 | 9.947 | 39.792 | 78.069 | 112 | 0.28 | 0.07 |
| Ba | 1 | 2.565 | 9.975 | 39.793 | 78.069 | 112 | 0.28 | 0.07 |
| Ba | 1 | 2.545 | 10.039 | 39.810 | 78.077 | 114 | 0.29 | 0.07 |
| Ba | 1 | 2.518 | 10.254 | 39.845 | 78.095 | 118 | 0.30 | 0.08 |
| Hg | 1 | 1.980 | 8.726 | 40.171 | 78.299 | 242 | 0.27 | 0.07 |
| Hg | 1 | 1.976 | 8.646 | 40.174 | 78.301 | 243 | 0.27 | 0.07 |
| Hg | 1 | 1.983 | 8.661 | 40.155 | 78.289 | 239 | 0.26 | 0.07 |
| Hg | 1 | 1.980 | 8.728 | 40.170 | 78.298 | 242 | 0.27 | 0.07 |
| Hg | 1 | 1.983 | 8.740 | 40.164 | 78.294 | 240 | 0.27 | 0.07 |
| Hg | 1 | 1.979 | 8.713 | 40.175 | 78.301 | 243 | 0.27 | 0.07 |
| Hg | 1 | 1.977 | 8.757 | 40.189 | 78.308 | 245 | 0.27 | 0.07 |
| Hg | 1 | 1.980 | 8.761 | 40.178 | 78.302 | 243 | 0.27 | 0.07 |
| Pb | 1 | 2.105 | 8.968 | 39.943 | 78.157 | 200 | 0.22 | 0.06 |
| Pb | 1 | 2.093 | 8.925 | 39.957 | 78.165 | 203 | 0.22 | 0.06 |
| Pb | 1 | 2.097 | 9.014 | 39.961 | 78.167 | 203 | 0.22 | 0.06 |
| Pb | 1 | 2.103 | 8.885 | 39.920 | 78.145 | 196 | 0.21 | 0.05 |
| Pb | 1 | 2.097 | 8.971 | 39.953 | 78.163 | 202 | 0.22 | 0.06 |
| Pb | 1 | 2.094 | 8.999 | 39.960 | 78.167 | 203 | 0.22 | 0.06 |
| Pb | 1 | 2.095 | 9.060 | 39.971 | 78.172 | 205 | 0.22 | 0.06 |
| Pb | 1 | 2.089 | 9.007 | 39.975 | 78.175 | 206 | 0.22 | 0.06 |

### Limits

The motion is harmonic, so the peaks are symmetric. These values have no error bar of their own. No separate long-range electric term is added to the phonons, so the splitting of longitudinal from transverse optical modes is missing at Γ and rough near it. Neutrons are strongly absorbed by natural Hg, and that absorption is left out.

## Optical properties of BaSrHgPbO4 in polymorph S6

It is one ordered structure, in space group P1.

#### Set-up

The cell has 64 atoms, and these vectors in Å, which fix the axes x, y and z and all fractional coordinates: a₁ = (7.1618, -0.0226, 0.0153); a₂ = (-0.4680, 13.3901, -0.0079); a₃ = (-2.5165, -6.3501, 13.1950). The ground state is that of r²SCAN+rVV10 in VASP, at 600 eV on a 3×2×2 mesh, with 640 valence electrons.

```
       N       E                     dE             d eps       ncg     rms          rms(c)
DAV:   1    -0.152099298273E+04   -0.15210E+04   -0.26258E+01  9012   0.243E+01    0.260E+01
DAV:   2    -0.152012902638E+04    0.86396E+00   -0.37607E+00  8984   0.121E+01    0.156E+01
DAV:   3    -0.152018026912E+04   -0.51243E-01   -0.17790E+00 11068   0.476E+00    0.215E+00
DAV:   4    -0.152013597477E+04    0.44294E-01   -0.34048E-01 10384   0.333E+00    0.129E+00
DAV:   5    -0.152013867705E+04   -0.27023E-02   -0.43855E-02 10380   0.927E-01    0.307E-01
DAV:   6    -0.152013886120E+04   -0.18415E-03   -0.44246E-03 11288   0.271E-01    0.316E-01
DAV:   7    -0.152013890617E+04   -0.44972E-04   -0.60268E-04  9344   0.115E-01    0.117E-01
DAV:   8    -0.152013890906E+04   -0.28812E-05   -0.19628E-04  7912   0.766E-02    0.396E-02
DAV:   9    -0.152013891441E+04   -0.53547E-05   -0.28318E-05  4416   0.328E-02
   1 F= -.15201389E+04 E0= -.15201389E+04  d E =-.814633E-98
```

Its density was then held while many empty bands were found on other meshes. ε₂ is the sum of the squared dipoles of all the vertical transitions at each energy, broadened by Gaussians of 0.1 eV, since tetrahedra need too much memory in so large a cell. This treats electrons and holes as independent, so it has no excitons, no local fields and no transitions that need a phonon. These are the optical run's main settings.

```
ENCUT = 600
NBANDS = 669
ISMEAR = 0
SIGMA = 0.1
METAGGA = R2SCAN
LUSE_VDW = True
BPARAM = 11.95
CPARAM = 0.0093
ICHARG = 11
LOPTICS = True
OMEGAMAX = 120
NEDOS = 12001
CSHIFT = 1e-06
```

#### Convergence

On the 2×1×1 mesh VASP's real part begins with the static tensor:

```
  frequency dependent      REAL DIELECTRIC FUNCTION (independent particle, no local field effects) density-density
     E(ev)        X           Y           Z
    0.000000    4.243078    4.760608    4.341845
```

On the 3×2×2 mesh VASP's real part begins with the static tensor:

```
  frequency dependent      REAL DIELECTRIC FUNCTION (independent particle, no local field effects) density-density
     E(ev)        X           Y           Z
    0.000000    4.240748    4.801415    4.369614
```

| Mesh | Distinct points | Bands | Complete to (eV) | Least direct gap (eV) | ε₁(0) along x | Along y | Along z | Mean |
| --- | --- | --- | --- | --- | --- | --- | --- | --- |
| 2×1×1 | 2 | 672 | 21.26 | 2.688 | 4.243 | 4.760 | 4.342 | 4.448 |
| 3×2×2 | 8 | 672 | 21.19 | 2.688 | 4.240 | 4.801 | 4.369 | 4.470 |

A run is complete up to its top band's lowest level, measured from the valence top. VASP rounds the number of bands up to suit its processors, so two meshes can have unlike numbers. The finer mesh is the one used from here on. As a check, the static limit was also summed directly from the dipoles at the mesh's points, as ε = 1 + (8π e²/V) Σ w r²/ΔE, where r² is the squared dipole as a mean over x, y and z, with e² = 14.400 eV Å, V = 1265.42 Å³ and w each point's weight with its spins. That gives 4.470, against 4.471 from VASP. Up to 19 eV, where both runs are complete, this sum is 4.196 on the coarser mesh and 4.218 on the finer. The table shows how this sum and the oscillator strengths build up with the transitions' energy.

| Up to (eV) | ε₁(0) so far | Electrons' worth of strength |
| --- | --- | --- |
| 3 | 1.012 | 0.09 |
| 4 | 1.324 | 3.87 |
| 5 | 1.847 | 13.77 |
| 6 | 2.453 | 30.59 |
| 7 | 2.935 | 49.06 |
| 8 | 3.201 | 62.74 |
| 9 | 3.409 | 76.50 |
| 10 | 3.588 | 91.33 |
| 12 | 3.853 | 120.20 |
| 14 | 3.984 | 140.34 |
| 16 | 4.087 | 161.68 |
| 18 | 4.174 | 184.60 |
| 20 | 4.261 | 213.54 |
| 22 | 4.337 | 243.93 |
| 24 | 4.387 | 268.14 |
| 26 | 4.428 | 291.96 |
| 28 | 4.445 | 303.18 |
| 30 | 4.453 | 309.00 |
| all | 4.470 | 330.79 |

A complete set of bands would give about the cell's 640 electrons, so 309 are missing, all in transitions above 21.19 eV. One electron's strength at the energy ΔE adds (4π e² ħ²/mV)/ΔE² = 1.09 eV²/ΔE² to the static permittivity. So the permittivity here is too low, by at most 309 × 1.09/21.19² = 0.75, and by less as far as those transitions lie higher.

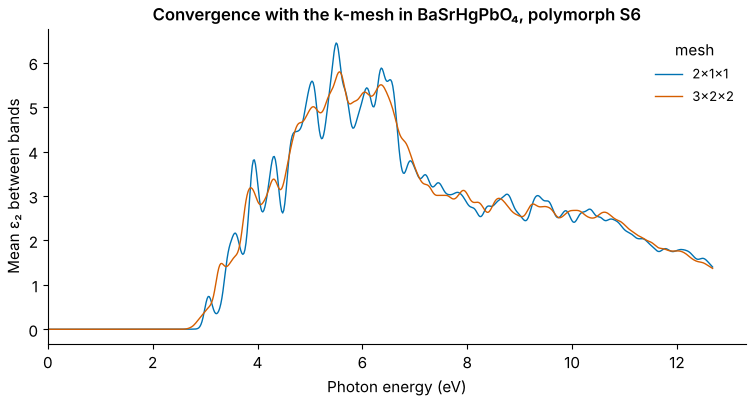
The mean ε₂ of transitions between bands on each k-mesh, as calculated, with no shift and no further smoothing.

#### The gap

The band edges were sought on the finer mesh and in a further run at the held density, at Γ and at the band edges' own points. These are VASP's levels in eV round the gap, where the edges and the least direct gap lie.

```
 k-point     1 :       0.0000    0.0000    0.0000
  band No.  band energies     occupation
    319       2.7453      2.00000
    320       2.7941      2.00000
    321       5.4826      0.00000
    322       5.5313      0.00000
 k-point     2 :       0.0000    0.5000    0.0000
  band No.  band energies     occupation
    319       2.7659      2.00000
    320       2.7751      2.00000
    321       5.4689      0.00000
    322       5.5062      0.00000
```

So r²SCAN+rVV10 has the valence top at Γ and the conduction bottom at (0, 0.5, 0), and its gap is 5.4689 − 2.7941 = 2.675 eV. The least direct gap is 2.688 eV, at Γ.

A semilocal functional tends to make gaps too narrow, so the levels were calculated again in the hybrid HSE06. A gap needs fewer k-points than a spectrum does. It was run at 500 eV on a 2×2×1 mesh, with the band edges' own points added at no weight where the mesh lacks them. r²SCAN was run first with the same settings and no rVV10, to give the starting orbitals and a gap to compare with.

```
 k-point     1 :       0.0000    0.0000    0.0000
  band No.  band energies     occupation
    319       2.7722      2.00000
    320       2.8201      2.00000
    321       5.5520      0.00000
    322       5.5969      0.00000
 k-point     3 :       0.0000    0.5000    0.0000
  band No.  band energies     occupation
    319       2.7922      2.00000
    320       2.8013      2.00000
    321       5.5345      0.00000
    322       5.5708      0.00000
```

Its gap is 5.5345 − 2.8201 = 2.714 eV, and its least direct gap among these few points 2.732 eV. The hybrid then took these settings and cycles.

```
ENCUT = 500
NBANDS = 352
GGA = PE
LHFCALC = True
HFSCREEN = 0.20787
PRECFOCK = Fast
```

```
       N       E                     dE             d eps       ncg     rms          rms(c)
DAV:   1    -0.460121902652E+03   -0.46012E+03   -0.27648E+01  4256   0.463E+01    0.111E+01
DAV:   2    -0.460111793643E+03    0.10109E-01   -0.22101E+00  4840   0.736E+00    0.148E+01
DAV:   3    -0.459923809523E+03    0.18798E+00   -0.37228E-01  4320   0.465E+00    0.140E+01
DAV:   4    -0.459854184075E+03    0.69625E-01   -0.14466E-01  4224   0.262E+00    0.116E+01
DAV:   5    -0.459828321164E+03    0.25863E-01   -0.40469E-02  2832   0.146E+00    0.891E+00
DAV:   6    -0.459818750186E+03    0.95710E-02   -0.19808E-02  3120   0.853E-01    0.705E+00
DAV:   7    -0.459815252454E+03    0.34977E-02   -0.66032E-03  2416   0.550E-01    0.538E+00
DAV:   8    -0.459813842705E+03    0.14097E-02   -0.37238E-03  2208   0.373E-01    0.414E+00
DAV:   9    -0.459813227523E+03    0.61518E-03   -0.15692E-03  1760   0.292E-01
   1 F= -.45981323E+03 E0= -.45981323E+03  d E =-.404078E-25
```

These are its levels at every point that was run.

```
 k-point     1 :       0.0000    0.0000    0.0000
  band No.  band energies     occupation
    319       2.3382      2.00000
    320       2.3841      2.00000
    321       5.6981      0.00000
    322       5.7448      0.00000
 k-point     2 :       0.5000    0.0000    0.0000
  band No.  band energies     occupation
    319       2.2403      2.00000
    320       2.2511      2.00000
    321       5.9517      0.00000
    322       5.9770      0.00000
 k-point     3 :       0.0000    0.5000    0.0000
  band No.  band energies     occupation
    319       2.3569      2.00000
    320       2.3688      2.00000
    321       5.7201      0.00000
    322       5.7515      0.00000
 k-point     4 :       0.5000    0.5000    0.0000
  band No.  band energies     occupation
    319       2.2389      2.00000
    320       2.2783      2.00000
    321       5.7265      0.00000
    322       5.8036      0.00000
```

The valence top lies at Γ and the conduction bottom at Γ, so the gap is 5.6981 − 2.3841 = 3.314 eV. Among these points the least direct gap is 3.314 eV, at Γ. At the same settings the hybrid thus changes the gap by +0.600 eV. Those settings, with no rVV10, a lower cutoff and fewer points, take the gap from r²SCAN+rVV10's 2.675 to 2.714 eV, which no error bar here covers. Against the gap of the spectrum's own bands, HSE06's lies 3.3140 − 2.6748 = 0.6392 eV higher. Moving all their empty levels up by that puts their least direct gap at 2.688 + 0.639 = 3.33 eV.

For an error bar both were run again on a 2×1×1 mesh. First r²SCAN, then HSE06:

```
 k-point     1 :       0.0000    0.0000    0.0000
  band No.  band energies     occupation
    319       2.7716      2.00000
    320       2.8194      2.00000
    321       5.5519      0.00000
    322       5.5967      0.00000
 k-point     3 :       0.0000    0.5000    0.0000
  band No.  band energies     occupation
    319       2.7916      2.00000
    320       2.8006      2.00000
    321       5.5344      0.00000
    322       5.5706      0.00000
```

```
 k-point     1 :       0.0000    0.0000    0.0000
  band No.  band energies     occupation
    319       2.3376      2.00000
    320       2.3826      2.00000
    321       5.6986      0.00000
    322       5.7455      0.00000
```

Here the gaps are 5.5344 − 2.8194 = 2.715 eV and 5.6986 − 2.3826 = 3.316 eV, so the hybrid's change is +0.601 eV. HSE06's gaps on the two meshes differ by |3.3140 − 3.3160| = 0.0020 eV.

Heavy atoms' orbitals make up part of the band edges, so r²SCAN was also run with spinors and spin–orbit coupling, self-consistently on a 2×1×1 mesh with the band edges' own points added. Without the coupling it gave edges that are already printed above. These are the edges with it, where each level holds one electron.

```
 k-point     1 :       0.0000    0.0000    0.0000
  band No.  band energies     occupation
    637       2.7488      1.00000
    638       2.7488      1.00000
    639       2.7926      1.00000
    640       2.7926      1.00000
    641       5.4827      0.00000
    642       5.4827      0.00000
    643       5.5303      0.00000
    644       5.5303      0.00000
```

The gap goes from 5.5344 − 2.8194 = 2.715 eV to 5.4827 − 2.7926 = 2.690 eV, a change of -0.025 eV. Added to HSE06's gap, that gives 3.29 eV. The spectrum below leaves the coupling out.

#### Which transitions are allowed

A transition's oscillator strength along an axis is f = ΔE |r|² / (ħ²/2m), with r the dipole between its two states, read from VASP's file WAVEDER. It is added up over degenerate levels, for one spin. ħ²/2m is 3.810 eV Å². Here and below, physical constants are CODATA's. V1 is the highest filled band and C1 the lowest empty one. Here a transition counts as allowed if f reaches 0.05 along some axis, as forbidden if it stays under 0.001, and as weak in between. These are the lowest at the points of the further run, among those from at most the 11 highest filled bands to at most the 7 lowest empty ones, with r²SCAN+rVV10's own energies.

At Γ:

| ΔE (eV) | From | To | r² along x, y, z (Å²) | f along x | f along y | f along z | Kind |
| --- | --- | --- | --- | --- | --- | --- | --- |
| 2.688 | V1 (O p 69%, Pb s 14% and Pb p 12%) | C1 (Pb p 45%, O p 18% and Hg p 16%) | 0.0001, 0.0001, 0.0001 | 0.0001 | 0.0001 | 0.0001 | forbidden |
| 2.737 | V1 (O p 69%, Pb s 14% and Pb p 12%) | C2 (Pb p 37%, O p 33% and Hg p 11%) | 0.0000, 0.0002, 0.0000 | 0.0000 | 0.0001 | 0.0000 | forbidden |
| 2.737 | V2 (O p 67%, Pb s 15% and Pb p 11%) | C1 (Pb p 45%, O p 18% and Hg p 16%) | 0.0004, 0.0003, 0.0005 | 0.0003 | 0.0002 | 0.0004 | forbidden |
| 2.786 | V2 (O p 67%, Pb s 15% and Pb p 11%) | C2 (Pb p 37%, O p 33% and Hg p 11%) | 0.0001, 0.0000, 0.0001 | 0.0000 | 0.0000 | 0.0001 | forbidden |
| 2.818 | V1 (O p 69%, Pb s 14% and Pb p 12%) | C3 (O p 42%, Pb p 19% and Hg d 18%) | 0.0002, 0.0005, 0.0000 | 0.0002 | 0.0004 | 0.0000 | forbidden |
| 2.867 | V2 (O p 67%, Pb s 15% and Pb p 11%) | C3 (O p 42%, Pb p 19% and Hg d 18%) | 0.0001, 0.0005, 0.0000 | 0.0001 | 0.0003 | 0.0000 | forbidden |
| 2.875 | V3 (O p 65%, Pb s 15% and Pb p 14%) | C1 (Pb p 45%, O p 18% and Hg p 16%) | 0.0003, 0.0004, 0.0003 | 0.0002 | 0.0003 | 0.0002 | forbidden |
| 2.892 | V4 (O p 65%, Pb s 16% and Pb p 13%) | C1 (Pb p 45%, O p 18% and Hg p 16%) | 0.0001, 0.0003, 0.0001 | 0.0001 | 0.0003 | 0.0001 | forbidden |
| 2.924 | V3 (O p 65%, Pb s 15% and Pb p 14%) | C2 (Pb p 37%, O p 33% and Hg p 11%) | 0.0001, 0.0001, 0.0016 | 0.0001 | 0.0001 | 0.0012 | weak |
| 2.941 | V4 (O p 65%, Pb s 16% and Pb p 13%) | C2 (Pb p 37%, O p 33% and Hg p 11%) | 0.0001, 0.0000, 0.0002 | 0.0001 | 0.0000 | 0.0002 | forbidden |
| 3.005 | V3 (O p 65%, Pb s 15% and Pb p 14%) | C3 (O p 42%, Pb p 19% and Hg d 18%) | 0.0000, 0.0017, 0.0000 | 0.0000 | 0.0013 | 0.0000 | weak |
| 3.012 | V1 (O p 69%, Pb s 14% and Pb p 12%) | C4 (O p 43%, Hg d 19% and Pb p 17%) | 0.0002, 0.0007, 0.0007 | 0.0001 | 0.0006 | 0.0005 | forbidden |

At (0, 0.5, 0):

| ΔE (eV) | From | To | r² along x, y, z (Å²) | f along x | f along y | f along z | Kind |
| --- | --- | --- | --- | --- | --- | --- | --- |
| 2.694 | V1 (O p 67%, Pb s 15% and Pb p 11%) | C1 (O p 31%, Pb p 27% and Hg d 14%) | 0.0017, 0.0109, 0.0058 | 0.0012 | 0.0077 | 0.0041 | weak |
| 2.703 | V2 (O p 67%, Pb s 15% and Pb p 11%) | C1 (O p 31%, Pb p 27% and Hg d 14%) | 0.0002, 0.0016, 0.0000 | 0.0001 | 0.0011 | 0.0000 | weak |
| 2.731 | V1 (O p 67%, Pb s 15% and Pb p 11%) | C2 (O p 31%, Pb p 28% and Hg d 13%) | 0.0009, 0.0000, 0.0001 | 0.0007 | 0.0000 | 0.0001 | forbidden |
| 2.740 | V2 (O p 67%, Pb s 15% and Pb p 11%) | C2 (O p 31%, Pb p 28% and Hg d 13%) | 0.0047, 0.0010, 0.0003 | 0.0034 | 0.0007 | 0.0002 | weak |
| 2.848 | V3 (O p 66%, Pb s 15% and Pb p 13%) | C1 (O p 31%, Pb p 27% and Hg d 14%) | 0.0059, 0.1012, 0.0195 | 0.0044 | 0.0757 | 0.0146 | allowed |
| 2.866 | V4 (O p 66%, Pb s 15% and Pb p 13%) | C1 (O p 31%, Pb p 27% and Hg d 14%) | 0.0009, 0.0036, 0.0009 | 0.0007 | 0.0027 | 0.0007 | weak |
| 2.886 | V3 (O p 66%, Pb s 15% and Pb p 13%) | C2 (O p 31%, Pb p 28% and Hg d 13%) | 0.0003, 0.0080, 0.0003 | 0.0002 | 0.0061 | 0.0003 | weak |
| 2.903 | V4 (O p 66%, Pb s 15% and Pb p 13%) | C2 (O p 31%, Pb p 28% and Hg d 13%) | 0.0088, 0.0948, 0.0165 | 0.0067 | 0.0722 | 0.0126 | allowed |
| 2.905 | V1 (O p 67%, Pb s 15% and Pb p 11%) | C3 (O p 38%, Pb p 26% and Hg d 12%) | 0.0587, 0.1259, 0.0000 | 0.0447 | 0.0960 | 0.0000 | allowed |
| 2.914 | V2 (O p 67%, Pb s 15% and Pb p 11%) | C3 (O p 38%, Pb p 26% and Hg d 12%) | 0.0026, 0.0073, 0.0000 | 0.0020 | 0.0056 | 0.0000 | weak |
| 2.938 | V1 (O p 67%, Pb s 15% and Pb p 11%) | C4 (O p 38%, Pb p 26% and Hg d 13%) | 0.0024, 0.0071, 0.0013 | 0.0018 | 0.0055 | 0.0010 | weak |
| 2.948 | V2 (O p 67%, Pb s 15% and Pb p 11%) | C4 (O p 38%, Pb p 26% and Hg d 13%) | 0.0666, 0.1174, 0.0001 | 0.0516 | 0.0908 | 0.0001 | allowed |

The lowest transition, at Γ, goes from O p 69%, Pb s 14% and Pb p 12% to Pb p 45%, O p 18% and Hg p 16%. It is forbidden. The lowest allowed one at the points listed lies 0.160 eV higher, at (0, 0.5, 0).

#### The spectrum

These are rows of VASP's imaginary part, every 0.1 eV and then every 0.5, on the 3×2×2 mesh, from just under the gap, before any shift.

```
  frequency dependent IMAGINARY DIELECTRIC FUNCTION (independent particle, no local field effects) density-density
     E(ev)      X         Y         Z
    2.400000    0.000000    0.000001    0.000000
    2.500000    0.000030    0.000200    0.000064
    2.600000    0.000979    0.007047    0.001386
    2.700000    0.010434    0.062336    0.008115
    2.800000    0.071912    0.221227    0.032987
    2.900000    0.221994    0.456936    0.095233
    3.000000    0.295357    0.603255    0.279184
    3.100000    0.273932    0.714782    0.660198
    3.200000    0.353068    0.915074    1.751331
    3.300000    0.578263    1.107008    2.723915
    3.400000    0.798588    1.076508    2.341677
    3.500000    1.141785    1.439267    2.043912
    3.600000    1.543262    1.939933    1.563116
    3.700000    2.433683    2.478906    1.646868
    3.800000    3.926503    3.174989    1.930962
    3.900000    4.177223    3.421776    1.921347
    4.000000    3.051920    3.404856    2.226299
    4.100000    2.660002    3.280673    2.578923
    4.200000    2.939449    3.506064    2.843123
    4.300000    3.316877    3.654243    3.127620
    4.400000    3.017188    3.457867    3.115855
    4.500000    2.888115    3.400673    3.576431
    4.600000    3.440286    3.786218    4.395668
    4.700000    3.868629    4.558125    4.844550
    4.800000    3.997349    4.976444    4.915058
    4.900000    4.270998    5.276490    4.644667
    5.000000    4.462370    5.529367    4.849889
    5.100000    4.381619    5.656665    4.843935
    5.200000    4.292689    5.769062    4.508468
    5.300000    3.939633    6.825380    4.490926
    5.400000    4.217157    7.239224    4.618428
    5.500000    4.348602    7.838734    4.824107
    5.600000    4.267475    8.175335    4.779551
    5.700000    4.054044    7.463908    4.163933
    5.800000    4.106987    7.058267    4.076837
    5.900000    4.383865    6.771516    4.259514
    6.000000    4.446166    6.919052    4.595565
    6.100000    4.274315    6.835251    4.781473
    6.200000    4.262626    6.823753    4.639514
    6.300000    4.628388    6.934545    4.794367
    6.400000    4.704291    6.672284    5.034673
    6.500000    4.355317    6.180605    5.112227
    6.600000    4.002237    5.929833    4.667324
    6.700000    3.543154    5.428444    4.323063
    6.800000    3.584720    4.979619    4.182461
    6.900000    3.530163    4.503830    3.935006
    7.000000    3.128316    4.029771    3.791169
    7.100000    2.944664    3.778049    3.421607
    7.200000    2.946086    3.791592    3.033720
    7.300000    2.928182    3.588655    3.001504
    7.400000    2.941683    3.092305    3.042238
    7.500000    3.066253    2.895030    3.073916
    7.600000    3.246166    2.817262    2.964231
    7.700000    3.259753    2.816109    2.736573
    7.800000    3.334011    2.959205    2.643259
    7.900000    3.559183    3.069449    2.714239
    8.000000    3.221751    3.053143    2.835394
    8.100000    2.772481    2.994386    2.836703
    8.200000    2.779644    2.995791    2.788326
    8.300000    2.803538    2.797902    2.644448
    8.400000    2.718837    2.730296    2.453972
    8.500000    2.903680    2.911256    2.646837
    8.600000    2.824278    2.900702    3.090959
    8.700000    2.621609    2.833854    3.183881
    8.800000    2.637338    2.800836    2.767906
    8.900000    2.609829    2.669290    2.524791
    9.000000    2.480112    2.553034    2.584098
    9.100000    2.431907    2.522951    2.778733
    9.200000    2.573830    2.697237    3.049968
    9.300000    2.699623    2.740669    2.963701
    9.400000    2.744747    2.701284    2.826609
    9.500000    2.810624    2.691804    2.786341
    9.600000    2.868181    2.527727    2.703416
    9.700000    2.708287    2.380609    2.552605
    9.800000    2.687161    2.397725    2.491201
    9.900000    2.808759    2.464842    2.582503
   10.000000    2.809954    2.552076    2.649219
   10.100000    2.793173    2.663614    2.588796
   10.200000    2.746988    2.632035    2.481053
   10.300000    2.727216    2.456175    2.405415
   10.400000    2.698005    2.407655    2.395425
   10.500000    2.648209    2.485965    2.557082
   10.600000    2.673451    2.559542    2.668474
   10.700000    2.655991    2.534995    2.596806
   10.800000    2.541270    2.448091    2.494449
   10.900000    2.529602    2.343997    2.430238
   11.000000    2.500859    2.193894    2.356538
   11.100000    2.311672    2.084651    2.334211
   11.200000    2.152819    2.035658    2.272227
   11.300000    2.045650    2.003774    2.199646
   11.400000    1.975486    1.918249    2.164730
   11.500000    1.966626    1.811574    2.106649
   11.600000    1.866028    1.710675    2.036319
   11.700000    1.794475    1.695183    1.967306
   11.800000    1.777880    1.695599    1.895389
   11.900000    1.738797    1.706249    1.831649
   12.000000    1.700307    1.732006    1.860148
   12.100000    1.662544    1.719790    1.857699
   12.200000    1.576465    1.676166    1.754604
   12.300000    1.472709    1.609596    1.647877
   12.400000    1.434372    1.545992    1.582384
   12.500000    1.443802    1.504426    1.541062
   12.600000    1.402622    1.409352    1.470976
   13.000000    1.330596    1.074277    1.275156
   13.500000    1.380449    0.966634    1.229756
   14.000000    1.214128    0.973253    1.159709
   14.500000    1.187770    0.934425    0.973587
   15.000000    1.154903    1.056995    0.995028
   15.500000    2.049269    1.057593    1.165476
   16.000000    1.671329    1.241685    1.719685
   16.500000    1.309323    0.968751    1.343829
   17.000000    1.162197    1.014293    1.089655
   17.500000    1.038301    1.072087    1.052167
   18.000000    1.053214    1.235884    1.145994
   18.500000    1.304574    1.417634    1.440722
   19.000000    1.188466    1.270097    1.332685
   19.500000    1.233518    1.377223    1.301938
   20.000000    1.362834    1.487328    1.358894
   20.500000    1.318750    1.460428    1.299295
   21.000000    1.233381    1.116871    1.200848
```

Every transition under 30 eV was moved up by the 0.639 eV that brings the gap to HSE06's, with its dipole kept, and ε₁ was found again. That takes the mean static permittivity from 4.47 to 4.17, with principal values from 3.92 to 4.63.

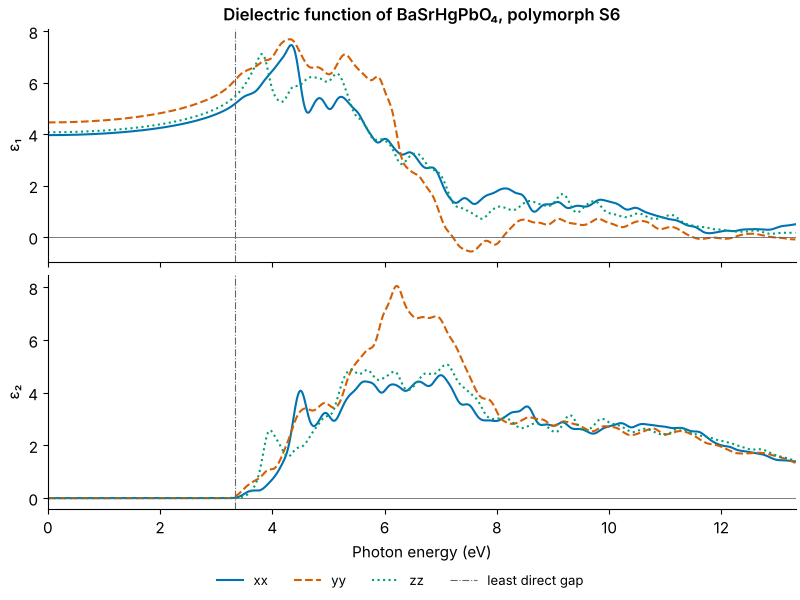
The real (top) and imaginary (bottom) diagonal parts of the dielectric tensor from independent transitions in r²SCAN+rVV10, moved up by 0.64 eV to HSE06's gap, smoothed by 0.05 eV.

The table gives the tensor that results, in the axes above, each value as a mean over 0.02 eV. The complex index is n + ik = √ε, the absorption coefficient is α = 4πk/λ, and the reflectance face on is |(√ε − 1)/(√ε + 1)|². In the table n, k and α are those of the mean of the tensor's diagonal, and R is the mean over its three principal polarisations.

| Energy (eV) | ε₁ xx | ε₁ yy | ε₁ zz | ε₁ xy | ε₁ xz | ε₁ yz | ε₂ xx | ε₂ yy | ε₂ zz | ε₂ xy | ε₂ xz | ε₂ yz | n | k | α (1/µm) | R (%) |
| --- | --- | --- | --- | --- | --- | --- | --- | --- | --- | --- | --- | --- | --- | --- | --- | --- |
| 0.0 | 3.96 | 4.46 | 4.08 | -0.12 | 0.08 | -0.27 | 0.00 | 0.00 | 0.00 | 0.00 | 0.00 | 0.00 | 2.041 | 0.000 | 0.00 | 11.7 |
| 0.5 | 3.98 | 4.48 | 4.09 | -0.12 | 0.08 | -0.27 | 0.00 | 0.00 | 0.00 | 0.00 | 0.00 | 0.00 | 2.045 | 0.000 | 0.00 | 11.8 |
| 1.0 | 4.03 | 4.54 | 4.14 | -0.12 | 0.08 | -0.27 | 0.00 | 0.00 | 0.00 | 0.00 | 0.00 | 0.00 | 2.058 | 0.000 | 0.00 | 11.9 |
| 1.5 | 4.11 | 4.65 | 4.24 | -0.13 | 0.09 | -0.28 | 0.00 | 0.00 | 0.00 | 0.00 | 0.00 | 0.00 | 2.081 | 0.000 | 0.00 | 12.3 |
| 2.0 | 4.24 | 4.82 | 4.38 | -0.14 | 0.10 | -0.29 | 0.00 | 0.00 | 0.00 | 0.00 | 0.00 | 0.00 | 2.117 | 0.000 | 0.00 | 12.8 |
| 2.4 | 4.40 | 5.01 | 4.56 | -0.15 | 0.12 | -0.30 | 0.00 | 0.00 | 0.00 | 0.00 | 0.00 | 0.00 | 2.158 | 0.000 | 0.00 | 13.4 |
| 2.5 | 4.45 | 5.08 | 4.61 | -0.15 | 0.13 | -0.31 | 0.00 | 0.00 | 0.00 | 0.00 | 0.00 | 0.00 | 2.171 | 0.000 | 0.00 | 13.6 |
| 2.6 | 4.50 | 5.15 | 4.67 | -0.15 | 0.13 | -0.31 | 0.00 | 0.00 | 0.00 | 0.00 | 0.00 | 0.00 | 2.185 | 0.000 | 0.00 | 13.8 |
| 2.7 | 4.56 | 5.22 | 4.74 | -0.16 | 0.14 | -0.31 | 0.00 | 0.00 | 0.00 | 0.00 | 0.00 | 0.00 | 2.200 | 0.000 | 0.00 | 14.0 |
| 2.8 | 4.62 | 5.31 | 4.81 | -0.16 | 0.15 | -0.31 | 0.00 | 0.00 | 0.00 | 0.00 | 0.00 | 0.00 | 2.217 | 0.000 | 0.00 | 14.3 |
| 2.9 | 4.70 | 5.40 | 4.90 | -0.17 | 0.16 | -0.31 | 0.00 | 0.00 | 0.00 | 0.00 | 0.00 | 0.00 | 2.236 | 0.000 | 0.00 | 14.5 |
| 3.0 | 4.78 | 5.51 | 4.99 | -0.18 | 0.17 | -0.31 | 0.00 | 0.00 | 0.00 | 0.00 | 0.00 | 0.00 | 2.257 | 0.000 | 0.00 | 14.9 |
| 3.1 | 4.87 | 5.64 | 5.10 | -0.18 | 0.19 | -0.31 | 0.00 | 0.00 | 0.00 | 0.00 | 0.00 | 0.00 | 2.281 | 0.000 | 0.00 | 15.2 |
| 3.2 | 4.98 | 5.80 | 5.24 | -0.20 | 0.21 | -0.31 | 0.00 | 0.00 | 0.00 | 0.00 | 0.00 | 0.00 | 2.311 | 0.000 | 0.00 | 15.6 |
| 3.3 | 5.12 | 6.02 | 5.40 | -0.21 | 0.23 | -0.31 | 0.00 | 0.00 | 0.00 | 0.00 | 0.00 | 0.00 | 2.348 | 0.000 | 0.00 | 16.2 |
| 3.4 | 5.30 | 6.26 | 5.61 | -0.25 | 0.26 | -0.28 | 0.04 | 0.15 | 0.02 | -0.02 | -0.01 | -0.03 | 2.392 | 0.014 | 0.50 | 16.8 |
| 3.5 | 5.48 | 6.45 | 5.87 | -0.27 | 0.32 | -0.20 | 0.16 | 0.37 | 0.07 | -0.11 | -0.02 | -0.05 | 2.437 | 0.041 | 1.46 | 17.4 |
| 3.6 | 5.55 | 6.53 | 6.25 | -0.11 | 0.43 | -0.06 | 0.28 | 0.55 | 0.19 | -0.17 | -0.01 | 0.02 | 2.472 | 0.069 | 2.52 | 18.0 |
| 3.7 | 5.64 | 6.62 | 6.66 | 0.02 | 0.59 | 0.07 | 0.29 | 0.68 | 0.48 | -0.03 | 0.08 | 0.22 | 2.513 | 0.096 | 3.61 | 18.5 |
| 3.8 | 5.91 | 6.80 | 7.24 | -0.01 | 0.74 | 0.17 | 0.29 | 0.79 | 1.17 | 0.24 | 0.37 | 0.65 | 2.583 | 0.145 | 5.60 | 19.6 |
| 3.9 | 6.21 | 6.89 | 6.79 | -0.36 | 0.49 | -0.43 | 0.49 | 1.09 | 2.56 | 0.43 | 0.78 | 1.30 | 2.589 | 0.266 | 10.51 | 20.6 |
| 4.0 | 6.45 | 6.95 | 5.62 | -0.70 | 0.12 | -1.29 | 0.71 | 1.07 | 2.54 | 0.18 | 0.67 | 0.93 | 2.534 | 0.284 | 11.50 | 20.1 |
| 4.1 | 6.75 | 7.37 | 5.32 | -0.71 | 0.14 | -1.42 | 0.99 | 1.25 | 2.17 | -0.07 | 0.61 | 0.41 | 2.561 | 0.286 | 11.89 | 19.9 |
| 4.2 | 6.99 | 7.63 | 5.21 | -0.74 | -0.03 | -1.49 | 1.40 | 1.76 | 1.72 | -0.23 | 0.65 | 0.13 | 2.590 | 0.314 | 13.36 | 20.1 |
| 4.3 | 7.47 | 7.71 | 5.69 | -0.79 | -0.03 | -1.59 | 1.94 | 2.25 | 1.51 | -0.40 | 0.48 | -0.25 | 2.662 | 0.357 | 15.56 | 21.0 |
| 4.4 | 7.42 | 7.62 | 5.90 | -0.84 | 0.05 | -1.30 | 3.42 | 2.94 | 1.88 | -0.76 | 0.62 | -0.85 | 2.691 | 0.510 | 22.76 | 22.1 |
| 4.5 | 5.97 | 7.14 | 5.87 | -0.49 | -0.12 | -0.62 | 4.30 | 3.33 | 1.92 | -1.34 | 0.77 | -0.85 | 2.589 | 0.614 | 28.02 | 21.9 |
| 4.6 | 4.70 | 6.74 | 6.15 | 0.39 | -0.46 | -0.39 | 3.50 | 3.45 | 2.07 | -1.37 | 0.78 | -0.38 | 2.495 | 0.603 | 28.11 | 21.2 |
| 4.7 | 5.00 | 6.56 | 6.24 | 0.86 | -0.72 | -0.64 | 2.67 | 3.29 | 2.46 | -0.69 | 0.38 | -0.18 | 2.499 | 0.561 | 26.73 | 20.6 |
| 4.8 | 5.42 | 6.63 | 6.19 | 0.62 | -0.41 | -0.71 | 2.79 | 3.40 | 2.73 | -0.16 | 0.04 | -0.26 | 2.535 | 0.587 | 28.54 | 21.0 |
| 4.9 | 5.38 | 6.52 | 6.13 | 0.39 | -0.17 | -0.71 | 3.24 | 3.63 | 3.05 | -0.17 | 0.22 | -0.25 | 2.536 | 0.652 | 32.37 | 21.5 |
| 5.0 | 4.90 | 6.27 | 5.98 | 0.53 | -0.22 | -0.69 | 3.20 | 3.58 | 3.11 | -0.11 | 0.35 | -0.22 | 2.481 | 0.664 | 33.66 | 21.0 |
| 5.1 | 5.13 | 6.48 | 6.33 | 0.36 | -0.28 | -0.77 | 2.83 | 3.38 | 3.30 | 0.18 | 0.49 | -0.12 | 2.525 | 0.627 | 32.41 | 21.2 |
| 5.2 | 5.51 | 6.92 | 6.36 | 0.11 | -0.59 | -0.83 | 3.22 | 3.58 | 4.13 | 0.01 | 0.52 | -0.12 | 2.599 | 0.701 | 36.95 | 22.7 |
| 5.3 | 5.38 | 7.18 | 5.79 | 0.34 | -0.67 | -0.96 | 3.70 | 4.25 | 4.70 | -0.16 | 0.32 | 0.06 | 2.603 | 0.810 | 43.51 | 23.8 |
| 5.4 | 5.10 | 6.88 | 5.15 | 0.67 | -0.83 | -1.41 | 3.98 | 4.86 | 4.95 | 0.13 | 0.33 | 0.09 | 2.553 | 0.900 | 49.27 | 24.3 |
| 5.5 | 4.93 | 6.60 | 4.62 | 0.46 | -1.12 | -1.80 | 4.14 | 5.16 | 4.72 | 0.71 | 0.02 | -0.37 | 2.501 | 0.934 | 52.05 | 24.0 |
| 5.6 | 4.56 | 6.39 | 4.60 | -0.05 | -0.97 | -1.72 | 4.45 | 5.40 | 4.74 | 0.73 | -0.50 | -0.81 | 2.479 | 0.981 | 55.67 | 24.0 |
| 5.7 | 4.15 | 6.15 | 4.15 | -0.23 | -0.65 | -1.60 | 4.41 | 5.68 | 4.93 | 0.58 | -0.60 | -1.03 | 2.425 | 1.032 | 59.65 | 24.0 |
| 5.8 | 3.83 | 6.09 | 3.75 | -0.38 | -0.48 | -1.66 | 4.39 | 5.67 | 4.63 | 0.51 | -0.67 | -1.16 | 2.371 | 1.033 | 60.72 | 23.5 |
| 5.9 | 3.61 | 6.34 | 3.82 | -0.46 | -0.26 | -1.63 | 4.01 | 6.39 | 4.44 | 0.36 | -0.66 | -1.63 | 2.381 | 1.039 | 62.13 | 23.1 |
| 6.0 | 3.89 | 5.65 | 3.77 | -0.45 | -0.19 | -1.35 | 4.04 | 7.14 | 4.59 | 0.40 | -0.56 | -1.84 | 2.379 | 1.105 | 67.19 | 23.8 |
| 6.1 | 3.67 | 5.25 | 3.61 | -0.73 | -0.19 | -1.29 | 4.34 | 7.48 | 4.72 | 0.41 | -0.65 | -2.20 | 2.355 | 1.170 | 72.36 | 24.3 |
| 6.2 | 3.37 | 4.25 | 3.16 | -0.93 | 0.04 | -0.59 | 4.30 | 8.20 | 4.87 | 0.16 | -0.75 | -2.56 | 2.282 | 1.269 | 79.77 | 24.9 |
| 6.3 | 3.16 | 2.97 | 2.73 | -0.97 | 0.33 | -0.23 | 4.16 | 7.77 | 4.38 | -0.13 | -0.55 | -2.15 | 2.138 | 1.271 | 81.16 | 24.3 |
| 6.4 | 3.29 | 2.70 | 3.05 | -0.92 | 0.21 | -0.26 | 4.02 | 7.14 | 4.05 | -0.37 | -0.29 | -2.31 | 2.111 | 1.201 | 77.90 | 23.0 |
| 6.5 | 3.28 | 2.48 | 3.23 | -0.74 | 0.08 | 0.25 | 4.31 | 6.90 | 4.19 | -0.57 | -0.40 | -2.36 | 2.115 | 1.214 | 79.95 | 23.6 |
| 6.6 | 2.98 | 2.44 | 3.27 | -0.64 | 0.26 | 0.46 | 4.45 | 6.81 | 4.46 | -0.57 | -0.55 | -2.09 | 2.108 | 1.244 | 83.20 | 24.3 |
| 6.7 | 2.68 | 2.09 | 3.01 | -0.63 | 0.48 | 0.64 | 4.35 | 6.90 | 4.75 | -0.70 | -0.38 | -2.01 | 2.065 | 1.292 | 87.71 | 24.9 |
| 6.8 | 2.70 | 1.82 | 2.66 | -0.52 | 0.43 | 0.80 | 4.20 | 6.81 | 4.72 | -0.89 | -0.20 | -1.85 | 2.019 | 1.299 | 89.53 | 24.8 |
| 6.9 | 2.71 | 1.45 | 2.62 | -0.27 | 0.42 | 0.97 | 4.48 | 6.92 | 4.70 | -1.06 | -0.27 | -1.69 | 2.010 | 1.335 | 93.38 | 25.6 |
| 7.0 | 2.22 | 0.77 | 2.45 | 0.07 | 0.65 | 1.00 | 4.74 | 6.85 | 4.92 | -1.01 | -0.20 | -1.41 | 1.950 | 1.410 | 100.07 | 27.0 |
| 7.1 | 1.69 | 0.28 | 1.98 | 0.28 | 0.73 | 0.90 | 4.50 | 6.35 | 5.14 | -0.79 | 0.13 | -1.42 | 1.844 | 1.445 | 103.98 | 27.4 |
| 7.2 | 1.40 | 0.07 | 1.34 | 0.22 | 0.56 | 1.10 | 4.19 | 6.00 | 4.89 | -0.58 | 0.43 | -1.45 | 1.739 | 1.445 | 105.44 | 27.1 |
| 7.3 | 1.30 | -0.31 | 1.15 | 0.21 | 0.26 | 1.33 | 3.68 | 5.67 | 4.42 | -0.65 | 0.49 | -1.31 | 1.637 | 1.402 | 103.76 | 26.1 |
| 7.4 | 1.55 | -0.46 | 1.13 | 0.35 | 0.14 | 1.46 | 3.51 | 5.13 | 4.22 | -0.60 | 0.38 | -0.97 | 1.595 | 1.343 | 100.76 | 25.5 |
| 7.5 | 1.44 | -0.57 | 0.98 | 0.41 | 0.11 | 1.42 | 3.61 | 4.71 | 4.03 | -0.50 | 0.41 | -0.75 | 1.546 | 1.332 | 101.22 | 25.7 |
| 7.6 | 1.23 | -0.55 | 0.90 | 0.50 | -0.05 | 1.37 | 3.28 | 4.21 | 3.86 | -0.38 | 0.40 | -0.46 | 1.474 | 1.283 | 98.83 | 25.0 |
| 7.7 | 1.42 | -0.32 | 0.69 | 0.46 | -0.10 | 1.10 | 2.98 | 3.83 | 3.60 | -0.17 | 0.33 | -0.32 | 1.435 | 1.209 | 94.36 | 23.4 |
| 7.8 | 1.62 | -0.10 | 0.76 | 0.31 | -0.16 | 0.97 | 2.94 | 3.77 | 3.13 | -0.10 | 0.29 | -0.41 | 1.437 | 1.142 | 90.28 | 21.6 |
| 7.9 | 1.67 | -0.25 | 1.04 | 0.25 | -0.21 | 0.99 | 2.96 | 3.73 | 3.01 | -0.14 | 0.27 | -0.41 | 1.441 | 1.120 | 89.71 | 21.4 |
| 8.0 | 1.78 | -0.32 | 1.18 | 0.24 | -0.34 | 0.97 | 2.91 | 3.26 | 3.00 | -0.13 | 0.20 | -0.34 | 1.424 | 1.073 | 86.98 | 20.9 |
| 8.1 | 1.89 | -0.01 | 1.18 | 0.23 | -0.37 | 0.91 | 3.02 | 2.94 | 3.08 | -0.14 | 0.04 | -0.36 | 1.449 | 1.039 | 85.31 | 20.0 |
| 8.2 | 1.90 | 0.24 | 1.09 | 0.22 | -0.34 | 1.00 | 3.17 | 2.85 | 3.02 | -0.12 | -0.09 | -0.35 | 1.462 | 1.031 | 85.67 | 19.8 |
| 8.3 | 1.74 | 0.47 | 1.02 | 0.22 | -0.27 | 0.99 | 3.29 | 2.80 | 2.85 | -0.15 | -0.16 | -0.21 | 1.458 | 1.023 | 86.06 | 19.5 |
| 8.4 | 1.69 | 0.66 | 1.17 | 0.30 | -0.22 | 0.89 | 3.27 | 2.90 | 2.64 | -0.12 | -0.24 | -0.16 | 1.472 | 0.998 | 84.93 | 18.6 |
| 8.5 | 1.58 | 0.69 | 1.36 | 0.33 | -0.14 | 0.82 | 3.49 | 3.03 | 2.67 | 0.01 | -0.31 | -0.19 | 1.500 | 1.021 | 87.93 | 18.8 |
| 8.6 | 1.05 | 0.60 | 1.42 | 0.21 | 0.00 | 0.85 | 3.44 | 3.09 | 2.79 | 0.14 | -0.34 | -0.24 | 1.465 | 1.060 | 92.39 | 19.6 |
| 8.7 | 0.96 | 0.56 | 1.32 | 0.07 | 0.10 | 0.92 | 2.89 | 3.00 | 2.86 | 0.10 | -0.24 | -0.22 | 1.416 | 1.029 | 90.75 | 19.0 |
| 8.8 | 1.24 | 0.55 | 1.26 | 0.04 | 0.05 | 0.99 | 2.75 | 3.01 | 2.81 | 0.04 | -0.22 | -0.14 | 1.423 | 1.003 | 89.47 | 18.5 |
| 8.9 | 1.28 | 0.45 | 1.18 | 0.01 | 0.13 | 0.94 | 2.82 | 2.89 | 2.72 | 0.03 | -0.29 | -0.04 | 1.404 | 1.001 | 90.32 | 18.6 |
| 9.0 | 1.28 | 0.59 | 1.26 | -0.01 | 0.25 | 0.95 | 2.72 | 2.71 | 2.51 | -0.02 | -0.24 | -0.07 | 1.395 | 0.949 | 86.53 | 17.5 |
| 9.1 | 1.41 | 0.74 | 1.60 | -0.03 | 0.32 | 1.07 | 2.82 | 2.84 | 2.51 | -0.03 | -0.18 | 0.03 | 1.457 | 0.935 | 86.23 | 17.6 |
| 9.2 | 1.18 | 0.62 | 1.72 | -0.03 | 0.40 | 1.09 | 2.91 | 2.93 | 2.93 | -0.10 | -0.05 | 0.30 | 1.471 | 0.994 | 92.73 | 19.1 |
| 9.3 | 1.10 | 0.53 | 1.32 | 0.01 | 0.32 | 0.81 | 2.67 | 2.86 | 3.23 | -0.06 | 0.13 | 0.50 | 1.426 | 1.024 | 96.48 | 19.0 |
| 9.4 | 1.22 | 0.53 | 0.90 | -0.09 | 0.16 | 0.57 | 2.61 | 2.81 | 2.94 | -0.07 | 0.12 | 0.34 | 1.380 | 1.010 | 96.20 | 18.2 |
| 9.5 | 1.21 | 0.46 | 1.03 | -0.09 | 0.14 | 0.64 | 2.64 | 2.74 | 2.56 | -0.19 | 0.01 | 0.19 | 1.359 | 0.973 | 93.71 | 17.5 |
| 9.6 | 1.17 | 0.48 | 1.27 | -0.02 | 0.25 | 0.74 | 2.54 | 2.60 | 2.56 | -0.24 | -0.01 | 0.22 | 1.364 | 0.942 | 91.61 | 17.0 |
| 9.7 | 1.28 | 0.60 | 1.40 | 0.05 | 0.29 | 0.79 | 2.43 | 2.51 | 2.68 | -0.25 | 0.09 | 0.35 | 1.389 | 0.914 | 89.82 | 16.4 |
| 9.8 | 1.46 | 0.75 | 1.37 | 0.11 | 0.26 | 0.70 | 2.50 | 2.62 | 2.96 | -0.23 | 0.17 | 0.53 | 1.438 | 0.937 | 93.07 | 16.5 |
| 9.9 | 1.44 | 0.64 | 1.05 | 0.16 | 0.23 | 0.51 | 2.67 | 2.75 | 3.03 | -0.17 | 0.18 | 0.56 | 1.423 | 0.990 | 99.37 | 17.5 |
| 10.0 | 1.38 | 0.55 | 0.92 | 0.12 | 0.24 | 0.43 | 2.72 | 2.70 | 2.86 | -0.11 | 0.23 | 0.52 | 1.390 | 0.993 | 100.66 | 17.5 |
| 10.1 | 1.34 | 0.48 | 0.89 | 0.07 | 0.20 | 0.33 | 2.78 | 2.70 | 2.81 | -0.11 | 0.32 | 0.52 | 1.380 | 1.001 | 102.42 | 17.6 |
| 10.2 | 1.23 | 0.38 | 0.81 | 0.06 | 0.09 | 0.23 | 2.87 | 2.60 | 2.75 | -0.17 | 0.36 | 0.46 | 1.353 | 1.012 | 104.58 | 17.7 |
| 10.3 | 1.04 | 0.40 | 0.75 | 0.13 | 0.01 | 0.23 | 2.79 | 2.43 | 2.62 | -0.18 | 0.32 | 0.36 | 1.313 | 0.996 | 103.94 | 17.3 |
| 10.4 | 1.11 | 0.54 | 0.83 | 0.15 | 0.00 | 0.24 | 2.65 | 2.38 | 2.49 | -0.12 | 0.29 | 0.36 | 1.317 | 0.953 | 100.44 | 16.2 |
| 10.5 | 1.15 | 0.61 | 0.94 | 0.12 | -0.01 | 0.24 | 2.77 | 2.43 | 2.54 | -0.07 | 0.31 | 0.35 | 1.348 | 0.957 | 101.89 | 16.2 |
| 10.6 | 1.01 | 0.63 | 0.89 | 0.03 | -0.10 | 0.21 | 2.83 | 2.52 | 2.64 | -0.08 | 0.35 | 0.39 | 1.348 | 0.988 | 106.10 | 16.9 |
| 10.7 | 0.93 | 0.58 | 0.75 | 0.04 | -0.21 | 0.13 | 2.79 | 2.62 | 2.62 | -0.21 | 0.25 | 0.38 | 1.329 | 1.006 | 109.11 | 17.3 |
| 10.8 | 0.86 | 0.41 | 0.70 | 0.16 | -0.17 | 0.08 | 2.77 | 2.67 | 2.51 | -0.21 | 0.16 | 0.30 | 1.301 | 1.019 | 111.52 | 17.8 |
| 10.9 | 0.80 | 0.28 | 0.72 | 0.16 | -0.16 | 0.13 | 2.73 | 2.52 | 2.43 | -0.15 | 0.15 | 0.24 | 1.271 | 1.006 | 111.18 | 17.7 |
| 11.0 | 0.74 | 0.35 | 0.79 | 0.16 | -0.16 | 0.14 | 2.72 | 2.41 | 2.39 | -0.18 | 0.13 | 0.30 | 1.266 | 0.989 | 110.25 | 17.1 |
| 11.1 | 0.68 | 0.41 | 0.89 | 0.23 | -0.17 | 0.09 | 2.66 | 2.45 | 2.48 | -0.15 | 0.11 | 0.28 | 1.279 | 0.989 | 111.22 | 17.2 |
| 11.2 | 0.66 | 0.35 | 0.78 | 0.24 | -0.18 | 0.09 | 2.66 | 2.54 | 2.65 | -0.10 | 0.08 | 0.29 | 1.281 | 1.021 | 115.88 | 18.1 |
| 11.3 | 0.55 | 0.22 | 0.58 | 0.26 | -0.17 | 0.00 | 2.68 | 2.55 | 2.64 | -0.06 | 0.06 | 0.31 | 1.247 | 1.051 | 120.42 | 19.1 |
| 11.4 | 0.44 | 0.08 | 0.48 | 0.24 | -0.19 | -0.07 | 2.59 | 2.49 | 2.53 | 0.02 | 0.02 | 0.21 | 1.203 | 1.054 | 121.77 | 19.5 |
| 11.5 | 0.43 | -0.01 | 0.44 | 0.17 | -0.14 | -0.04 | 2.52 | 2.39 | 2.46 | 0.03 | -0.03 | 0.10 | 1.175 | 1.046 | 121.94 | 19.6 |
| 11.6 | 0.31 | -0.08 | 0.40 | 0.13 | -0.10 | 0.04 | 2.54 | 2.25 | 2.39 | 0.02 | -0.02 | 0.06 | 1.143 | 1.047 | 123.07 | 19.9 |
| 11.7 | 0.16 | -0.07 | 0.39 | 0.11 | -0.09 | 0.09 | 2.39 | 2.12 | 2.33 | -0.02 | -0.03 | 0.08 | 1.107 | 1.030 | 122.17 | 19.7 |
| 11.8 | 0.14 | -0.02 | 0.33 | 0.16 | -0.04 | 0.11 | 2.21 | 2.05 | 2.31 | -0.03 | -0.03 | 0.14 | 1.083 | 1.011 | 120.89 | 19.4 |
| 11.9 | 0.18 | -0.02 | 0.30 | 0.17 | -0.01 | 0.07 | 2.08 | 2.02 | 2.22 | 0.01 | 0.01 | 0.17 | 1.064 | 0.990 | 119.44 | 19.0 |
| 12.0 | 0.22 | -0.06 | 0.29 | 0.13 | -0.01 | 0.00 | 2.00 | 1.96 | 2.18 | 0.05 | 0.06 | 0.15 | 1.049 | 0.975 | 118.62 | 18.7 |
| 12.1 | 0.26 | -0.07 | 0.26 | 0.10 | -0.05 | 0.01 | 1.97 | 1.85 | 2.12 | 0.03 | 0.10 | 0.07 | 1.034 | 0.958 | 117.49 | 18.4 |
| 12.2 | 0.22 | -0.03 | 0.22 | 0.10 | -0.13 | 0.06 | 1.92 | 1.75 | 2.08 | 0.03 | 0.10 | 0.09 | 1.013 | 0.944 | 116.74 | 18.2 |
| 12.3 | 0.26 | 0.06 | 0.21 | 0.08 | -0.18 | 0.02 | 1.80 | 1.69 | 1.99 | 0.03 | 0.03 | 0.09 | 1.003 | 0.911 | 113.63 | 17.3 |
| 12.4 | 0.30 | 0.10 | 0.20 | 0.06 | -0.16 | 0.01 | 1.79 | 1.70 | 1.93 | 0.02 | -0.05 | 0.04 | 1.004 | 0.899 | 112.96 | 16.9 |
| 12.5 | 0.30 | 0.13 | 0.23 | 0.04 | -0.09 | 0.04 | 1.75 | 1.70 | 1.85 | 0.01 | -0.08 | 0.01 | 1.000 | 0.883 | 111.89 | 16.4 |
| 12.6 | 0.31 | 0.13 | 0.27 | 0.02 | -0.04 | 0.09 | 1.71 | 1.72 | 1.84 | -0.03 | -0.07 | 0.01 | 1.003 | 0.877 | 112.06 | 16.2 |
| 12.7 | 0.30 | 0.08 | 0.23 | 0.05 | -0.03 | 0.11 | 1.68 | 1.72 | 1.87 | -0.06 | -0.05 | 0.04 | 0.994 | 0.885 | 113.88 | 16.6 |
| 12.8 | 0.28 | 0.04 | 0.14 | 0.07 | 0.00 | 0.09 | 1.62 | 1.70 | 1.80 | -0.04 | -0.03 | 0.07 | 0.966 | 0.883 | 114.59 | 16.9 |
| 12.9 | 0.29 | 0.00 | 0.12 | 0.07 | 0.01 | 0.04 | 1.51 | 1.64 | 1.69 | -0.06 | 0.01 | 0.03 | 0.936 | 0.861 | 112.53 | 16.6 |
| 13.0 | 0.38 | -0.02 | 0.15 | 0.08 | -0.01 | 0.09 | 1.44 | 1.57 | 1.60 | -0.06 | 0.04 | -0.03 | 0.926 | 0.831 | 109.43 | 15.9 |
| 13.1 | 0.44 | -0.03 | 0.17 | 0.09 | -0.06 | 0.15 | 1.44 | 1.52 | 1.56 | -0.06 | 0.04 | -0.02 | 0.925 | 0.815 | 108.23 | 15.6 |
| 13.2 | 0.45 | -0.08 | 0.16 | 0.10 | -0.05 | 0.20 | 1.42 | 1.45 | 1.50 | -0.05 | 0.01 | 0.01 | 0.907 | 0.804 | 107.52 | 15.8 |
| 13.3 | 0.50 | -0.09 | 0.16 | 0.10 | -0.06 | 0.20 | 1.39 | 1.34 | 1.42 | -0.05 | 0.02 | 0.07 | 0.891 | 0.777 | 104.71 | 15.5 |
| 13.5 | 0.53 | 0.01 | 0.31 | 0.14 | -0.06 | 0.20 | 1.38 | 1.12 | 1.28 | -0.08 | -0.01 | 0.11 | 0.886 | 0.710 | 97.14 | 13.8 |
| 14.0 | 0.69 | 0.32 | 0.51 | 0.15 | -0.01 | 0.09 | 1.40 | 0.97 | 1.24 | 0.05 | 0.02 | 0.20 | 0.952 | 0.633 | 89.81 | 10.2 |
| 14.5 | 0.62 | 0.50 | 0.53 | 0.09 | -0.01 | 0.00 | 1.26 | 1.01 | 1.25 | 0.01 | 0.04 | 0.13 | 0.960 | 0.612 | 89.92 | 8.9 |
| 15.0 | 0.80 | 0.65 | 0.59 | 0.16 | -0.03 | 0.01 | 1.17 | 0.95 | 1.02 | -0.01 | -0.01 | 0.07 | 0.981 | 0.532 | 80.88 | 6.9 |
| 15.5 | 0.91 | 0.78 | 0.83 | 0.13 | 0.00 | 0.03 | 1.17 | 1.02 | 1.01 | 0.07 | -0.02 | 0.03 | 1.050 | 0.509 | 80.02 | 6.0 |
| 16.0 | 1.39 | 0.79 | 1.12 | 0.13 | -0.04 | 0.07 | 1.67 | 1.08 | 1.13 | 0.20 | 0.01 | 0.10 | 1.183 | 0.547 | 88.65 | 6.8 |
| 16.5 | 0.55 | 0.70 | 1.05 | -0.09 | -0.03 | -0.10 | 1.74 | 1.39 | 1.66 | 0.06 | -0.01 | 0.09 | 1.126 | 0.708 | 118.38 | 10.5 |
| 17.0 | 0.40 | 0.61 | 0.48 | -0.03 | 0.00 | -0.04 | 1.38 | 1.01 | 1.47 | -0.01 | 0.03 | 0.01 | 0.969 | 0.664 | 114.43 | 10.2 |
| 17.5 | 0.50 | 0.79 | 0.55 | -0.03 | -0.03 | 0.07 | 1.21 | 1.01 | 1.09 | -0.02 | -0.05 | 0.01 | 0.967 | 0.570 | 101.08 | 7.9 |
| 18.0 | 0.54 | 0.88 | 0.76 | 0.03 | -0.04 | 0.04 | 1.04 | 1.07 | 0.98 | -0.05 | -0.05 | 0.02 | 0.997 | 0.518 | 94.42 | 6.5 |
| 18.5 | 0.69 | 0.93 | 0.84 | 0.09 | 0.06 | 0.03 | 1.04 | 1.18 | 1.15 | -0.04 | 0.02 | 0.06 | 1.051 | 0.534 | 100.19 | 6.5 |
| 19.0 | 0.88 | 0.91 | 0.98 | 0.03 | -0.01 | 0.02 | 1.18 | 1.34 | 1.25 | 0.10 | 0.02 | 0.04 | 1.114 | 0.564 | 108.56 | 6.9 |
| 19.5 | 0.59 | 0.65 | 0.67 | 0.02 | -0.03 | -0.05 | 1.24 | 1.30 | 1.35 | -0.04 | 0.00 | 0.02 | 1.021 | 0.636 | 125.65 | 9.0 |
| 20.0 | 0.69 | 0.73 | 0.61 | 0.13 | -0.05 | 0.00 | 1.19 | 1.27 | 1.30 | 0.04 | -0.03 | -0.02 | 1.025 | 0.612 | 124.00 | 8.5 |
| 20.5 | 0.61 | 0.58 | 0.54 | 0.07 | 0.00 | 0.04 | 1.32 | 1.47 | 1.41 | 0.03 | -0.02 | 0.01 | 1.023 | 0.685 | 142.39 | 10.3 |
| 21.0 | 0.45 | 0.29 | 0.45 | 0.14 | -0.03 | 0.05 | 1.35 | 1.53 | 1.31 | 0.11 | 0.03 | 0.03 | 0.963 | 0.727 | 154.72 | 12.2 |
| 21.5 | 0.28 | 0.09 | 0.28 | -0.06 | -0.01 | -0.01 | 1.35 | 1.20 | 1.32 | 0.12 | -0.11 | 0.05 | 0.873 | 0.739 | 161.07 | 13.9 |

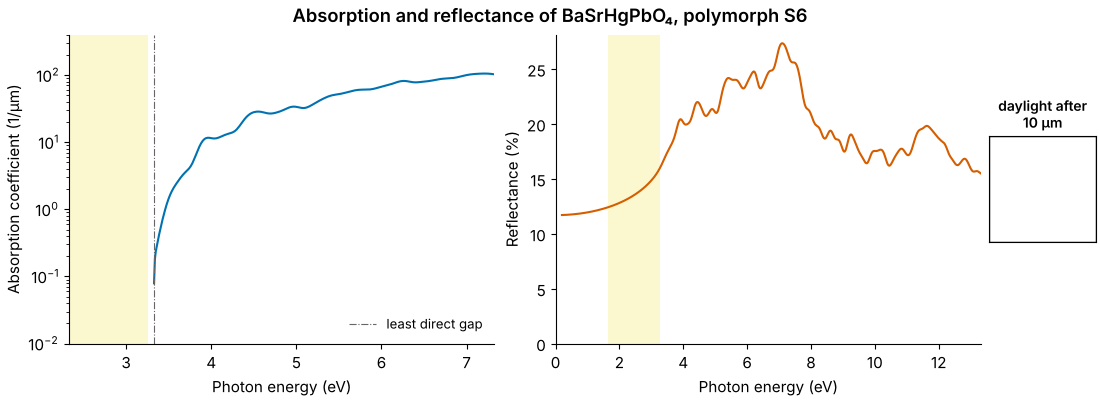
The absorption coefficient of the mean permittivity (left), and the reflectance face on as a mean over polarisations, smoothed by 0.05 eV (middle), moved up by 0.64 eV to HSE06's gap. Yellow marks the visible range. The square is the colour of daylight after 10 µm of the crystal, with no loss to reflection.

Daylight that has passed 10 µm of the crystal has the CIELAB coordinates L* 100, a* 0, b* 0, which is colourless. With no shift it has L* 100, a* -22, b* 53, which is yellow-green. Daylight and the eye are the CIE's standards, D65 and the observer of 1931. Excitons, which are left out, absorb below the gap, and so could colour it.

These are the most prominent peaks of the mean ε₂ between bands below 13 eV, after smoothing by 0.1 eV. The shares are those of the transitions within 0.25 eV of each, by the shells on which they start and end.

| Energy (eV) | ε₂ | Largest shares |
| --- | --- | --- |
| 6.18 | 5.57 | O p → O p 26% and O p → Pb p 12% |

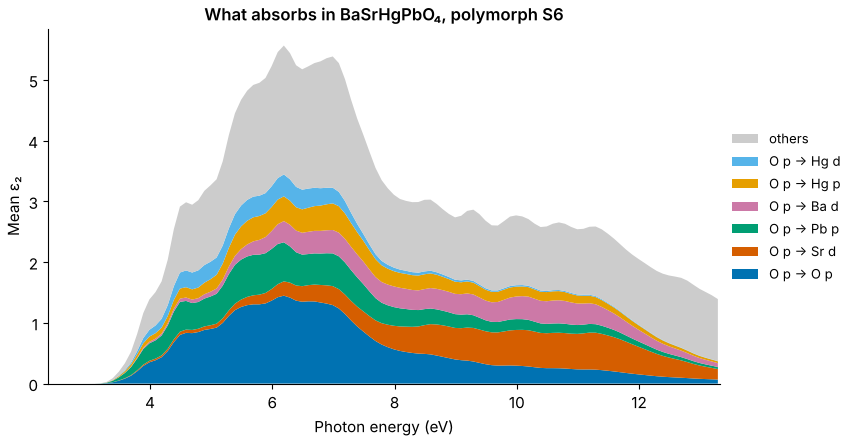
The mean ε₂, moved up by 0.64 eV to HSE06's gap, smoothed by 0.1 eV and split by the shells on which its transitions start and end. The shares are those at the coarser mesh's points, by the states' weights in the atoms' spheres.

#### Energy loss and films

A fast electron loses energy in proportion to −Im(1/ε), which peaks at a plasmon, where ε₁ passes through zero. A peak at which ε₁ stays far from zero comes from transitions between bands, and the main plasmon can lie above the range shown. Local fields, which are left out, move such peaks, and transitions above 30 eV count here only by their static part. The curve is highest near the end of its range, and isn't reliable there, since local fields can damp such a rise strongly and the calculated bands are running out.

A free-standing film of thickness d passes the share |(1 − r²) e^(iδ) / (1 − r² e^(2iδ))|² of the light, with r = (√ε − 1)/(√ε + 1) and δ = 2π √ε d/λ. The table gives it in %, for the mean permittivity.

| Wavelength (nm) | 50 nm | 200 nm | 1000 nm |
| --- | --- | --- | --- |
| 193 | 1.5 | 0.0 | 0.0 |
| 248 | 13.3 | 0.1 | 0.0 |
| 355 | 55.6 | 50.7 | 17.0 |
| 405 | 55.3 | 71.3 | 75.0 |
| 486 | 58.2 | 78.6 | 98.9 |
| 589 | 64.0 | 60.1 | 78.2 |
| 656 | 67.7 | 71.1 | 61.3 |
| 1064 | 83.0 | 79.3 | 92.3 |
| 1550 | 90.9 | 62.2 | 67.1 |
| 2500 | 96.2 | 69.3 | 66.6 |

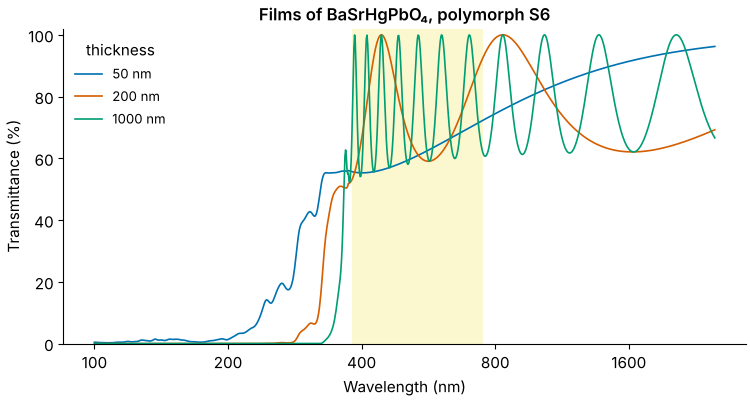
The transmittance of free-standing films of fine grains, with their interference fringes, moved up by 0.64 eV to HSE06's gap. Yellow marks the visible range.

#### Refractive index

Under the gap the principal indices are the roots of the tensor's eigenvalues, and the birefringence is the greatest less the least. The lattice's part, which lowers the index in the infrared, is left out.

| Wavelength (nm) | Least | Middle | Greatest | Mean | Birefringence |
| --- | --- | --- | --- | --- | --- |
| 405 | 2.175 | 2.225 | 2.407 | 2.269 | 0.232 |
| 486 | 2.098 | 2.125 | 2.304 | 2.176 | 0.205 |
| 589 | 2.055 | 2.072 | 2.247 | 2.125 | 0.192 |
| 656 | 2.039 | 2.053 | 2.226 | 2.106 | 0.187 |
| 1064 | 2.001 | 2.011 | 2.177 | 2.063 | 0.176 |
| 1550 | 1.990 | 1.998 | 2.163 | 2.050 | 0.173 |
| 2500 | 1.984 | 1.992 | 2.155 | 2.044 | 0.171 |
| 5000 | 1.981 | 1.989 | 2.152 | 2.041 | 0.171 |

The Abbe number is (n₅₈₉ − 1)/(n₄₈₆ − n₆₅₆) = 1.1245/0.06974 = 16. Infrared phonons and excitons, which are missing, would both lower it.

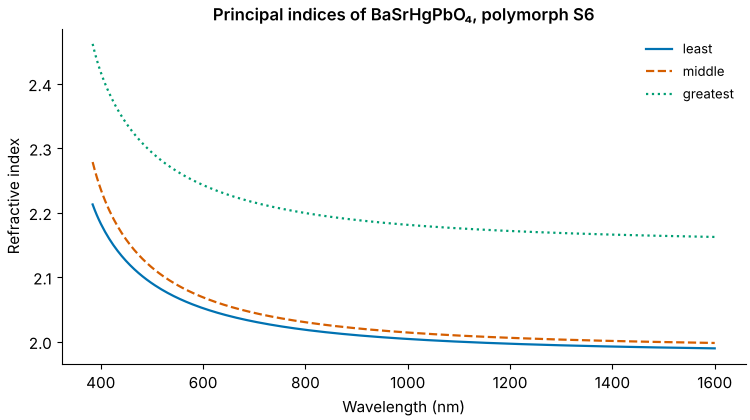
The three principal refractive indices where the crystal doesn't absorb by direct transitions, moved up by 0.64 eV to HSE06's gap. The lattice's part is left out.

Up to 2.50 eV the mean permittivity fits Sellmeier's form n² = 2.3505 + 1.8162 λ²/(λ² − 0.05670), with λ in µm, and misses by 2.4e-04 as a root mean square. From it come the group index, n − λ dn/dλ, and the dispersion of the group velocity, λ³/(2πc²) d²n/dλ². The lattice's part, which turns the dispersion negative in the infrared, is left out.

| Wavelength (nm) | Index | Group index | Dispersion (fs²/mm) |
| --- | --- | --- | --- |
| 589 | 2.126 | 2.326 | 767 |
| 656 | 2.108 | 2.258 | 619 |
| 1064 | 2.065 | 2.113 | 293 |
| 1550 | 2.052 | 2.074 | 186 |
| 2500 | 2.045 | 2.054 | 110 |

#### As a solar absorber

A film of thickness d with a mirror behind it absorbs the share 1 − exp(−2αd) of each energy in the standard spectrum AM1.5G (ASTM G173, 1000 W/m²), which gives its short-circuit current J. Its dark current is taken as the emission of a perfect absorber with its gap of 3.3140 eV, without spin–orbit coupling, at 300 K: J₀ = 2πq (kT)³ (x² + 2x + 2) exp(−x)/(h³c²) = 9.70e-50 mA/cm², with q the electron's charge and x the gap over kT. So a weak edge lowers the current, and isn't allowed to raise the open-circuit voltage, V = kT ln(J/J₀ + 1)/q. The efficiency is the greatest power on the diode's curve, J × V × the fill factor, over the sunlight's. All the sunlight above the gap would give 0.8 mA/cm² and 2.2%, which is Shockley and Queisser's limit. Defects, reflection and transport are left out.

| Thickness (nm) | J (mA/cm²) | Share of the light above the gap (%) | V (V) | Fill factor | Efficiency (%) |
| --- | --- | --- | --- | --- | --- |
| 50 | 0.16 | 20 | 2.870 | 0.949 | 0.4 |
| 100 | 0.26 | 33 | 2.883 | 0.949 | 0.7 |
| 200 | 0.39 | 49 | 2.893 | 0.949 | 1.1 |
| 500 | 0.55 | 69 | 2.902 | 0.949 | 1.5 |
| 1000 | 0.64 | 81 | 2.906 | 0.949 | 1.8 |
| 2000 | 0.70 | 89 | 2.908 | 0.950 | 1.9 |
| 5000 | 0.75 | 95 | 2.910 | 0.950 | 2.1 |

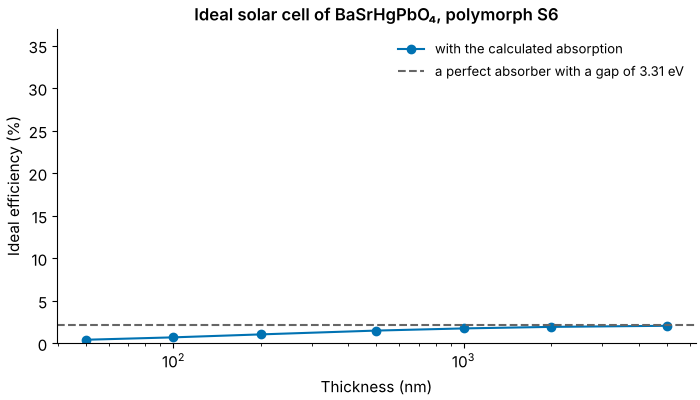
An ideal solar cell's efficiency against the film's thickness, with two passes of the light and a perfect absorber's dark current.

#### Error bars

Each value was found again from the coarser mesh's spectrum, and with the gap raised by its own error bar. Its error bar is the root of the sum of the two changes' squares. That covers the sampling of the Brillouin zone alone. The last column has each value with r²SCAN+rVV10's own gap, and so shows how much it hangs on the functional. Neither covers excitons, local fields or the lattice's motion.

|  | Finer mesh | Coarser mesh | Gap raised by its error bar | ± | With no shift |
| --- | --- | --- | --- | --- | --- |
| Mean electronic permittivity after the shift | 4.166 | 4.149 | 4.166 | 0.018 | 4.470 |
| Least principal permittivity | 3.922 | 3.913 | 3.921 | 0.009 | 4.190 |
| Greatest principal permittivity | 4.626 | 4.589 | 4.625 | 0.037 | 4.987 |
| Mean index at 589 nm | 2.1245 | 2.1183 | 2.1243 | 0.0062 | 2.2404 |
| Birefringence at 589 nm without local fields | 0.1920 | 0.1829 | 0.1919 | 0.0091 | 0.2195 |
| Abbe number | 16.1 | 16.6 | 16.1 | 0.4 | 9.9 |
| Energy at which absorption first reaches 1 per µm (eV) | 3.459 | 3.569 | 3.461 | 0.110 | 2.842 |
| Absorption 0.5 eV above the least direct gap (1/µm) | 6.86 | 2.94 | 6.87 | 3.93 | 5.66 |
| Absorption 1 eV above the least direct gap (1/µm) | 17.16 | 15.01 | 17.17 | 2.14 | 14.51 |
| Ideal solar efficiency of a 500 nm film (%) | 1.51 | 0.99 | 1.50 | 0.51 | 6.57 |
| Ideal solar efficiency of a 2 µm film (%) | 1.94 | 1.23 | 1.93 | 0.71 | 8.24 |
| Solar limit of a perfect absorber with the same gap (%) | 2.19 | 2.19 | 2.18 | 0.01 | 9.29 |
| Reflectance at 589 nm (%) | 12.95 | 12.86 | 12.94 | 0.09 | 14.64 |

The error bar of HSE06's gaps is the 0.0020 eV between its two meshes, and covers the mesh alone.

#### Limits

The shift rests on HSE06. Another hybrid can give another gap, which the error bars don't cover.

Local fields differ between the axes, so they can change the birefringence by far more than its error bar here. A self-consistent response to a field includes them, and this spectrum doesn't.

Gaussians at a few k-points give the absorption just above the edge as separate bumps, and what they spill under the least direct gap is cut from ε₂ but kept in ε₁. So the onset and any thin film's efficiency are rough.



Further known sources of error: the limited number of empty bands.

## Carrier masses of BaSrHgPbO4 (S6)

The bands are VASP's, in r²SCAN, with a Hubbard U where the polymorph has one.

The values are those of state S6, which stands for the polymorph.

### The bands

The cell, in Å, is the one relaxed in r²SCAN+rVV10, with 64 atoms. Tensors below are in its Cartesian frame, directions in square brackets are the nearest short multiples of its vectors, within 8°, and k-points are fractions of its reciprocal vectors.

```
    7.1618    -0.0226     0.0153
   -0.4680    13.3901    -0.0079
   -2.5165    -6.3501    13.1950
```

The density was found in r²SCAN without spin–orbit coupling, in VASP, with plane waves to 500 eV on a 4×2×2 mesh. rVV10, which serves the forces, is left out.

VASP printed these iterations, with the energy, its change and the residuals:

```
       N       E                     dE             d eps       ncg     rms          rms(c)
DAV:   1    -0.153991174654E+04   -0.15399E+04   -0.16374E+01 12930   0.175E+01    0.256E+01
DAV:   2    -0.153978375928E+04    0.12799E+00   -0.13975E+00 15930   0.571E+00    0.153E+01
DAV:   3    -0.153978659221E+04   -0.28329E-02   -0.66309E-01 16350   0.287E+00    0.268E+00
DAV:   4    -0.153976227771E+04    0.24314E-01   -0.13444E-01 15910   0.160E+00    0.160E+00
DAV:   5    -0.153976266506E+04   -0.38734E-03   -0.10771E-02 15310   0.390E-01    0.791E-01
DAV:   6    -0.153976232003E+04    0.34503E-03   -0.37022E-03 13580   0.278E-01    0.428E-01
DAV:   7    -0.153976218995E+04    0.13007E-03   -0.76327E-04  9550   0.140E-01    0.106E-01
DAV:   8    -0.153976216442E+04    0.25536E-04   -0.17394E-04  6750   0.762E-02    0.372E-02
DAV:   9    -0.153976216466E+04   -0.24197E-06   -0.16290E-04  6180   0.694E-02    0.141E-02
DAV:  10    -0.153976216970E+04   -0.50362E-05   -0.10877E-04  6000   0.619E-02
   1 F= -.15397622E+04 E0= -.15397622E+04  d E =-.367002E-14
```

Transport needs the bands' slopes within a few kT of each edge, which a uniform mesh smooths over where a valley is narrow. So the levels were found on a 6×4×4 mesh, and its spacing was then halved, up to three times, wherever a band bends sharply near an edge. That gave 59 distinct k-points, 52 of them on the uniform mesh. 39 valence and 12 conduction bands come within 1.2 eV of the edges, and BoltzTraP2 fitted each by a Fourier series that reaches 97 Å in real space. The density, the levels and the fit took 11598 s on 60 CPUs (Intel Xeon).

These are the levels in eV that VASP returned at those k-points, beginning with the nearest to either edge. V1 is the highest valence level and C1 the lowest conduction level.

| k | V3 | V2 | V1 | C1 | C2 | C3 |
| --- | --- | --- | --- | --- | --- | --- |
| (0, 0, 0) | 2.6338 | 2.7718 | 2.8199 | 5.5521 | 5.5970 | 5.6715 |
| (0, 0.25, 0) | 2.6403 | 2.7796 | 2.8128 | 5.5342 | 5.6148 | 5.6643 |
| (0, 0.25, 0.25) | 2.6636 | 2.7513 | 2.8121 | 5.5686 | 5.5967 | 5.7104 |
| (0, 0.375, 0.125) | 2.6511 | 2.7735 | 2.8118 | 5.5436 | 5.5777 | 5.7322 |
| (0.083, −0.375, −0.125) | 2.6546 | 2.7695 | 2.8081 | 5.5306 | 5.6169 | 5.7301 |
| (0, 0, 0.25) | 2.6644 | 2.7554 | 2.8068 | 5.5787 | 5.6117 | 5.6712 |
| (0, 0.375, 0) | 2.6449 | 2.7868 | 2.8059 | 5.5305 | 5.5886 | 5.7048 |
| (0, 0.5, 0.125) | 2.6542 | 2.7804 | 2.8047 | 5.5312 | 5.5881 | 5.7135 |
| (0.083, 0.5, 0) | 2.6487 | 2.7871 | 2.7961 | 5.5223 | 5.6085 | 5.7294 |
| (0.167, 0.5, 0) | 2.6601 | 2.7758 | 2.7828 | 5.5225 | 5.6792 | 5.7239 |
| (0.167, −0.25, 0) | 2.6607 | 2.7701 | 2.7814 | 5.5228 | 5.6565 | 5.7356 |
| (0.083, 0.5, −0.125) | 2.6535 | 2.7780 | 2.8028 | 5.5457 | 5.5911 | 5.6943 |
| (0, 0.5, 0.25) | 2.6750 | 2.7619 | 2.8022 | 5.5353 | 5.6172 | 5.6792 |
| (0, 0.5, 0) | 2.6467 | 2.7918 | 2.8010 | 5.5345 | 5.5707 | 5.7414 |
| (0.083, 0.375, 0) | 2.6450 | 2.7869 | 2.8001 | 5.5471 | 5.5880 | 5.6938 |
| (0.167, 0.5, 0.25) | 2.6798 | 2.7384 | 2.7838 | 5.5280 | 5.6657 | 5.7376 |
| (0.167, −0.25, −0.25) | 2.6784 | 2.7460 | 2.7958 | 5.5523 | 5.6978 | 5.7154 |
| (0.167, 0, −0.25) | 2.6618 | 2.7466 | 2.7936 | 5.5698 | 5.6207 | 5.7279 |
| (0, 0.25, −0.25) | 2.6743 | 2.7704 | 2.7923 | 5.5598 | 5.5936 | 5.6844 |
| (0.167, 0.25, 0) | 2.6416 | 2.7764 | 2.7895 | 5.5908 | 5.6208 | 5.6758 |
| (0.167, 0, 0) | 2.6399 | 2.7716 | 2.7872 | 5.5659 | 5.6274 | 5.7034 |
| (0.167, 0.5, −0.25) | 2.6715 | 2.7604 | 2.7865 | 5.5802 | 5.6317 | 5.6565 |
| (0, 0.25, 0.5) | 2.7166 | 2.7247 | 2.7863 | 5.5729 | 5.6245 | 5.7025 |
| (0, 0, 0.5) | 2.7108 | 2.7211 | 2.7855 | 5.6251 | 5.6359 | 5.6628 |
| (0, 0.5, 0.5) | 2.7121 | 2.7381 | 2.7852 | 5.5734 | 5.5851 | 5.7144 |
| (0.167, 0.25, −0.25) | 2.6509 | 2.7641 | 2.7824 | 5.5915 | 5.6018 | 5.6729 |
| (0.167, 0.25, 0.25) | 2.6758 | 2.7501 | 2.7817 | 5.5648 | 5.6759 | 5.7306 |
| (0.167, −0.25, 0.25) | 2.6787 | 2.7404 | 2.7802 | 5.5579 | 5.6377 | 5.7497 |
| (0.167, −0.25, 0.5) | 2.6989 | 2.7348 | 2.7778 | 5.6109 | 5.6611 | 5.6839 |
| (0.167, 0, 0.25) | 2.6738 | 2.7539 | 2.7767 | 5.6119 | 5.6635 | 5.6999 |
| (0.167, 0, 0.5) | 2.7009 | 2.7226 | 2.7763 | 5.6376 | 5.6442 | 5.7166 |
| (0.167, 0.5, 0.5) | 2.7005 | 2.7343 | 2.7718 | 5.5710 | 5.6248 | 5.6899 |
| (0.167, 0.25, 0.5) | 2.6991 | 2.7219 | 2.7716 | 5.5715 | 5.6336 | 5.7270 |
| (0.333, −0.25, 0.25) | 2.6729 | 2.7009 | 2.7710 | 5.6158 | 5.7396 | 5.7752 |
| (0.333, 0.5, 0.25) | 2.6769 | 2.7146 | 2.7695 | 5.5697 | 5.6646 | 5.7976 |
| (0.333, 0.5, 0.5) | 2.6822 | 2.7099 | 2.7665 | 5.6201 | 5.7181 | 5.7305 |
| (0.333, −0.25, 0.5) | 2.6881 | 2.7127 | 2.7662 | 5.6568 | 5.6915 | 5.7916 |
| (0.333, −0.25, 0) | 2.6696 | 2.7306 | 2.7508 | 5.5629 | 5.6667 | 5.8200 |
| (0.333, 0.5, 0) | 2.6757 | 2.7390 | 2.7568 | 5.5638 | 5.7110 | 5.7881 |
| (0.5, 0.5, 0.5) | 2.6609 | 2.7066 | 2.7611 | 5.7309 | 5.7551 | 5.8437 |
| (0.333, 0, 0.25) | 2.6726 | 2.7153 | 2.7610 | 5.7115 | 5.7287 | 5.7508 |
| (0.333, 0.25, 0.5) | 2.6903 | 2.6986 | 2.7608 | 5.6070 | 5.6365 | 5.8111 |
| (0.333, 0, 0.5) | 2.6809 | 2.7183 | 2.7577 | 5.6247 | 5.6623 | 5.8071 |
| (0.333, 0.25, −0.25) | 2.6638 | 2.7205 | 2.7573 | 5.6681 | 5.6872 | 5.7346 |
| (0.5, 0.25, 0.5) | 2.6831 | 2.6970 | 2.7569 | 5.6528 | 5.7083 | 5.8583 |
| (0.333, 0, −0.25) | 2.6673 | 2.7173 | 2.7559 | 5.5919 | 5.6468 | 5.8460 |
| (0.333, 0.25, 0.25) | 2.6814 | 2.7302 | 2.7557 | 5.6062 | 5.6840 | 5.8333 |
| (0.333, −0.25, −0.25) | 2.6795 | 2.7314 | 2.7550 | 5.5706 | 5.7007 | 5.7735 |
| (0.333, 0.5, −0.25) | 2.6812 | 2.7342 | 2.7548 | 5.6227 | 5.7055 | 5.8138 |
| (0.5, 0.5, 0.25) | 2.6700 | 2.7115 | 2.7529 | 5.6307 | 5.7231 | 5.8614 |
| (0.5, 0.25, −0.25) | 2.6646 | 2.6974 | 2.7518 | 5.7470 | 5.7857 | 5.8272 |
| (0.333, 0.25, 0) | 2.6623 | 2.7428 | 2.7507 | 5.6525 | 5.7649 | 5.7844 |
| (0.5, 0, 0.5) | 2.6765 | 2.7125 | 2.7483 | 5.6273 | 5.6346 | 5.9497 |
| (0.333, 0, 0) | 2.6530 | 2.7327 | 2.7457 | 5.6438 | 5.7226 | 5.7893 |
| (0.5, 0, 0.25) | 2.6703 | 2.7032 | 2.7439 | 5.6771 | 5.6922 | 5.9004 |
| (0.5, 0.25, 0.25) | 2.6756 | 2.7186 | 2.7437 | 5.6009 | 5.6546 | 5.9224 |
| (0.5, 0.5, 0) | 2.6694 | 2.7219 | 2.7437 | 5.5862 | 5.6627 | 5.9131 |
| (0.5, 0.25, 0) | 2.6648 | 2.7182 | 2.7344 | 5.6448 | 5.7178 | 5.9035 |
| (0.5, 0, 0) | 2.6596 | 2.7172 | 2.7198 | 5.7772 | 5.8015 | 5.8280 |

BoltzTraP2 returned 2.8199 eV for the valence band's top and 5.5064 eV for the conduction band's bottom. Their difference is a gap of 2.686 eV, against 2.675 eV in the run that relaxed the cell, which had rVV10 and other settings. A semilocal gap is too narrow, and a hybrid functional widens it by mixing in exact exchange. In separate runs in our DFT code, the dielectric-dependent hybrid of r²SCAN made this state's gap 1.373 eV wider than r²SCAN did, so for transport the two sides were moved that much further apart. That matters only for carriers that heat excites across it, and leaves the masses as they are.

A series can swing between its points, so 36 further k-points beside the edges were calculated and kept out of the fit:

| k | V1 calculated | V1 fitted | C1 calculated | C1 fitted |
| --- | --- | --- | --- | --- |
| (0.005, −0.018, −0.011) | 2.8198 | 2.8198 | 5.5518 | 5.5519 |
| (−0.026, −0.013, 0.028) | 2.8190 | 2.8187 | 5.5526 | 5.5526 |
| (−0.016, 0.048, −0.071) | 2.8166 | 2.8162 | 5.5535 | 5.5532 |
| (−0.068, 0.088, 0.057) | 2.8144 | 2.8132 | 5.5445 | 5.5438 |
| (0.005, −0.018, 0.239) | 2.8064 | 2.8066 | 5.5768 | 5.5757 |
| (−0.026, −0.013, 0.278) | 2.8052 | 2.8049 | 5.5830 | 5.5820 |
| (−0.016, 0.048, 0.179) | 2.8155 | 2.8154 | 5.5626 | 5.5641 |
| (−0.068, 0.088, 0.307) | 2.8067 | 2.8051 | 5.5822 | 5.5898 |
| (0.005, 0.232, −0.011) | 2.8131 | 2.8130 | 5.5365 | 5.5369 |
| (−0.026, 0.237, 0.028) | 2.8140 | 2.8137 | 5.5308 | 5.5302 |
| (−0.016, 0.298, −0.071) | 2.8040 | 2.8060 | 5.5272 | 5.5267 |
| (−0.068, 0.338, 0.057) | 2.8075 | 2.8070 | 5.5203 | 5.5191 |
| (0.005, 0.232, 0.239) | 2.8126 | 2.8124 | 5.5693 | 5.5698 |
| (−0.026, 0.237, 0.278) | 2.8116 | 2.8112 | 5.5744 | 5.5737 |
| (−0.016, 0.298, 0.179) | 2.8153 | 2.8164 | 5.5523 | 5.5533 |
| (−0.068, 0.338, 0.307) | 2.8072 | 2.8056 | 5.5763 | 5.5670 |
| (0.005, 0.482, −0.011) | 2.8010 | 2.8012 | 5.5345 | 5.5344 |
| (−0.026, 0.487, 0.028) | 2.8020 | 2.8015 | 5.5336 | 5.5337 |
| (−0.016, −0.452, −0.071) | 2.8051 | 2.8036 | 5.5340 | 5.5348 |
| (−0.068, −0.412, 0.057) | 2.7988 | 2.8015 | 5.5468 | 5.5450 |
| (0.005, 0.482, 0.239) | 2.8036 | 2.8036 | 5.5336 | 5.5334 |
| (−0.026, 0.487, 0.278) | 2.8026 | 2.8016 | 5.5464 | 5.5458 |
| (−0.016, −0.452, 0.179) | 2.8023 | 2.8036 | 5.5348 | 5.5344 |
| (−0.068, −0.412, 0.307) | 2.7922 | 2.7906 | 5.5657 | 5.5650 |
| (0.171, 0.482, −0.011) | 2.7824 | 2.7823 | 5.5275 | 5.5293 |
| (0.14, 0.487, 0.028) | 2.7877 | 2.7868 | 5.5191 | 5.5183 |
| (0.15, −0.452, −0.071) | 2.7902 | 2.7889 | 5.5244 | 5.5248 |
| (0.099, −0.412, 0.057) | 2.7912 | 2.7936 | 5.5098 | 5.5067 |
| (0.171, 0.482, 0.239) | 2.7838 | 2.7835 | 5.5274 | 5.5267 |
| (0.14, 0.487, 0.278) | 2.7852 | 2.7856 | 5.5283 | 5.5297 |
| (0.15, −0.452, 0.179) | 2.7863 | 2.7855 | 5.5180 | 5.5177 |
| (0.099, −0.412, 0.307) | 2.7846 | 2.7854 | 5.5398 | 5.5436 |
| (0.171, −0.268, −0.011) | 2.7808 | 2.7807 | 5.5208 | 5.5204 |
| (0.14, −0.263, 0.028) | 2.7860 | 2.7865 | 5.5206 | 5.5205 |
| (0.15, −0.202, −0.071) | 2.7936 | 2.7909 | 5.5277 | 5.5270 |
| (0.099, −0.162, 0.057) | 2.7980 | 2.7982 | 5.5382 | 5.5373 |

Over all the bands, weighted by how near each level is to its edge, the root mean square miss is 2.3 meV. The series overshoots the calculated edges by 16 meV at most.

### Valleys and band edges

A valley is a minimum of a band's distance from the gap. Minima with a barrier of under 15 meV between them count as one valley, which is placed at a point of symmetry if it holds one, and its depth is that of its lowest point. These lie within 0.3 eV of their edge. Copies are those that symmetry makes, less any that are joined in that way, and more copies or bands hold more carriers at the same energy.

| Carriers | k | Depth (eV) | Copies | Bands |
| --- | --- | --- | --- | --- |
| holes | (0, 0, 0) | 0.000 | 1 | 1 |
| holes | (0, 0.5, 0) | 0.028 | 1 | 1 |
| holes | (0, 0, 0.5) | 0.151 | 1 | 1 |
| electrons | (0.117, −0.417, 0.056) | 0.000 | 2 | 1 |
| electrons | (0, 0.5, 0) | 0.064 | 1 | 1 |
| electrons | (0.117, 0.389, −0.222) | 0.135 | 2 | 1 |
| electrons | (0, 0, 0.5) | 0.233 | 1 | 1 |

The highest valence band is 0.10 eV wide among the calculated points, and the lowest conduction band 0.25 eV.

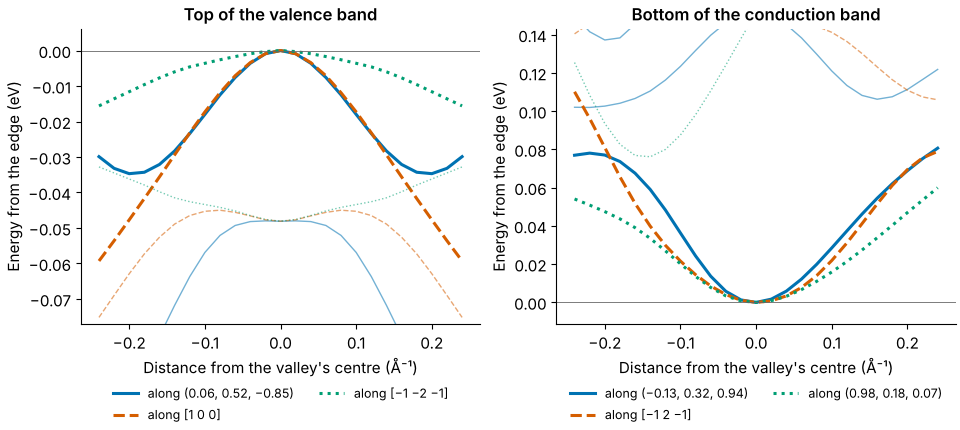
The interpolated bands of BaSrHgPbO4 (S6) near each edge, in r²SCAN, along the three principal axes of that side's conductivity. Thick lines are the band at the edge, and thin ones any of the next three that come into view. The two panels have their own scales.

The band at the holes' edge, in eV from that edge, through k = (0, 0, 0):

| Distance (Å⁻¹) | Along (0.06, 0.52, −0.85) | Along [1 0 0] | Along [−1 −2 −1] |
| --- | --- | --- | --- |
| −0.24 | −0.0299 | −0.0593 | −0.0156 |
| −0.22 | −0.0332 | −0.0536 | −0.0136 |
| −0.20 | −0.0347 | −0.0477 | −0.0116 |
| −0.18 | −0.0343 | −0.0417 | −0.0096 |
| −0.16 | −0.0321 | −0.0356 | −0.0077 |
| −0.14 | −0.0283 | −0.0294 | −0.0060 |
| −0.12 | −0.0234 | −0.0232 | −0.0046 |
| −0.10 | −0.0180 | −0.0173 | −0.0036 |
| −0.08 | −0.0125 | −0.0119 | −0.0026 |
| −0.06 | −0.0076 | −0.0071 | −0.0017 |
| −0.04 | −0.0036 | −0.0034 | −0.0009 |
| −0.02 | −0.0009 | −0.0009 | −0.0003 |
| 0.00 | 0.0000 | 0.0000 | 0.0000 |
| 0.02 | −0.0009 | −0.0009 | −0.0003 |
| 0.04 | −0.0036 | −0.0034 | −0.0009 |
| 0.06 | −0.0076 | −0.0071 | −0.0017 |
| 0.08 | −0.0125 | −0.0119 | −0.0026 |
| 0.10 | −0.0180 | −0.0173 | −0.0036 |
| 0.12 | −0.0234 | −0.0232 | −0.0046 |
| 0.14 | −0.0283 | −0.0294 | −0.0060 |
| 0.16 | −0.0321 | −0.0356 | −0.0077 |
| 0.18 | −0.0343 | −0.0417 | −0.0096 |
| 0.20 | −0.0347 | −0.0477 | −0.0116 |
| 0.22 | −0.0332 | −0.0536 | −0.0136 |
| 0.24 | −0.0299 | −0.0593 | −0.0156 |

Its rise is its mean move away from the gap at ±0.04 Å⁻¹, and a parabola has m/mₑ = 3.81 eV Å² × k² over that rise. These masses are the fitted series' at this one point, and the next section's average over all the warm carriers. A rise that is smaller than the fit's miss of 2.3 meV gives only a rough one.

| Along | Rise (meV) | Mass (mₑ) |
| --- | --- | --- |
| (0.06, 0.52, −0.85) | 3.60 | 1.7 |
| [1 0 0] | 3.40 | 1.8 |
| [−1 −2 −1] | 0.90 | 6.8 |

The band at the electrons' edge, in eV from that edge, through k = (0.117, −0.417, 0.056):

| Distance (Å⁻¹) | Along (−0.13, 0.32, 0.94) | Along [−1 2 −1] | Along (0.98, 0.18, 0.07) |
| --- | --- | --- | --- |
| −0.24 | 0.0769 | 0.1101 | 0.0540 |
| −0.22 | 0.0780 | 0.0961 | 0.0508 |
| −0.20 | 0.0770 | 0.0809 | 0.0474 |
| −0.18 | 0.0736 | 0.0656 | 0.0436 |
| −0.16 | 0.0675 | 0.0517 | 0.0390 |
| −0.14 | 0.0590 | 0.0398 | 0.0334 |
| −0.12 | 0.0483 | 0.0298 | 0.0269 |
| −0.10 | 0.0362 | 0.0215 | 0.0201 |
| −0.08 | 0.0242 | 0.0144 | 0.0135 |
| −0.06 | 0.0136 | 0.0085 | 0.0077 |
| −0.04 | 0.0057 | 0.0040 | 0.0033 |
| −0.02 | 0.0012 | 0.0010 | 0.0007 |
| 0.00 | −0.0001 | −0.0001 | −0.0001 |
| 0.02 | 0.0016 | 0.0007 | 0.0008 |
| 0.04 | 0.0058 | 0.0033 | 0.0031 |
| 0.06 | 0.0121 | 0.0077 | 0.0066 |
| 0.08 | 0.0198 | 0.0139 | 0.0109 |
| 0.10 | 0.0284 | 0.0218 | 0.0158 |
| 0.12 | 0.0373 | 0.0310 | 0.0213 |
| 0.14 | 0.0461 | 0.0411 | 0.0273 |
| 0.16 | 0.0544 | 0.0514 | 0.0337 |
| 0.18 | 0.0620 | 0.0611 | 0.0402 |
| 0.20 | 0.0688 | 0.0694 | 0.0469 |
| 0.22 | 0.0751 | 0.0755 | 0.0534 |
| 0.24 | 0.0806 | 0.0789 | 0.0599 |

Its rises and masses are found in the same way.

| Along | Rise (meV) | Mass (mₑ) |
| --- | --- | --- |
| (−0.13, 0.32, 0.94) | 5.85 | 1.0 |
| [−1 2 −1] | 3.75 | 1.6 |
| (0.98, 0.18, 0.07) | 3.30 | 1.8 |

### Effective masses

The mass that counts for conduction averages over every valley and band that the carriers occupy. With one time τ between collisions, σ = ne²τ/m, so the calculated σ/τ and n give the tensor 1/m without any knowledge of τ.

For holes at 300 K, BoltzTraP2 returned these densities and conductivities, with σ/τ in 10¹⁶ S/(m s):

| Fermi level into the band (eV) | Holes per cm³ | xx | xy | xz | yy | yz | zz |
| --- | --- | --- | --- | --- | --- | --- | --- |
| −0.270 | 1.25×10¹⁶ | 0.0042 | −0.0001 | −0.0001 | 0.0017 | −0.0018 | 0.0035 |
| −0.250 | 2.71×10¹⁶ | 0.0090 | −0.0001 | −0.0001 | 0.0036 | −0.0039 | 0.0077 |
| −0.230 | 5.88×10¹⁶ | 0.0196 | −0.0003 | −0.0003 | 0.0079 | −0.0084 | 0.0166 |
| −0.210 | 1.28×10¹⁷ | 0.0424 | −0.0006 | −0.0007 | 0.0171 | −0.0183 | 0.0360 |
| −0.190 | 2.76×10¹⁷ | 0.0919 | −0.0012 | −0.0014 | 0.0371 | −0.0396 | 0.0781 |
| −0.170 | 5.99×10¹⁷ | 0.1990 | −0.0027 | −0.0031 | 0.0804 | −0.0857 | 0.1692 |
| −0.150 | 1.30×10¹⁸ | 0.4310 | −0.0057 | −0.0068 | 0.1742 | −0.1856 | 0.3665 |
| −0.130 | 2.81×10¹⁸ | 0.9324 | −0.0123 | −0.0149 | 0.3767 | −0.4016 | 0.7930 |
| −0.110 | 6.08×10¹⁸ | 2.0122 | −0.0263 | −0.0331 | 0.8125 | −0.8666 | 1.7126 |
| −0.090 | 1.31×10¹⁹ | 4.3208 | −0.0551 | −0.0752 | 1.7427 | −1.8606 | 3.6829 |
| −0.070 | 2.81×10¹⁹ | 9.1798 | −0.1105 | −0.1787 | 3.6935 | −3.9519 | 7.8495 |
| −0.050 | 5.96×10¹⁹ | 19.0821 | −0.2015 | −0.4534 | 7.6414 | −8.2129 | 16.4277 |

Between those rows, the 1.0×10¹⁷ holes per cm³ of a net doping of 10¹⁷ have this σ/τ, in the same unit:

```
    0.033235    -0.000444    -0.000519
   -0.000444     0.013434    -0.014315
   -0.000519    -0.014315     0.028251
```

Dividing by ne²/mₑ = 0.2818, also in that unit, gives 1/m in 1/mₑ:

```
    0.11794    -0.00158    -0.00184
   -0.00158     0.04767    -0.05080
   -0.00184    -0.05080     0.10025
```

Its principal masses are 7.6 along (−0.06, −0.52, 0.85), 8.5 along [1 0 0] and over 30 along [1 2 1]. The conductivity mass of grains side by side is their harmonic mean, 11.3 mₑ. The Fermi level lies 0.216 eV from the edge, inside the gap, where one parabolic band of free electrons would hold 5.84×10¹⁵ per cm³. The density-of-states mass is therefore (1.00×10¹⁷/5.84×10¹⁵)^(2/3) = 6.65 mₑ.

With four different tenths of the k-points left out of the fit, though never the two at the edges, the conductivity mass is 11.55, 12.14, 11.66 and 11.13. Its largest change, 0.86 mₑ, is taken as the error from the sampling.

For electrons at 300 K, BoltzTraP2 returned these densities and conductivities, with σ/τ in 10¹⁶ S/(m s):

| Fermi level into the band (eV) | Electrons per cm³ | xx | xy | xz | yy | yz | zz |
| --- | --- | --- | --- | --- | --- | --- | --- |
| −0.240 | 1.45×10¹⁶ | 0.0105 | −0.0005 | −0.0009 | 0.0124 | 0.0018 | 0.0173 |
| −0.220 | 3.15×10¹⁶ | 0.0228 | −0.0011 | −0.0019 | 0.0269 | 0.0039 | 0.0375 |
| −0.200 | 6.82×10¹⁶ | 0.0494 | −0.0024 | −0.0041 | 0.0582 | 0.0085 | 0.0813 |
| −0.180 | 1.48×10¹⁷ | 0.1071 | −0.0053 | −0.0088 | 0.1262 | 0.0185 | 0.1762 |
| −0.160 | 3.21×10¹⁷ | 0.2321 | −0.0114 | −0.0190 | 0.2735 | 0.0400 | 0.3817 |
| −0.140 | 6.94×10¹⁷ | 0.5027 | −0.0247 | −0.0411 | 0.5923 | 0.0867 | 0.8267 |
| −0.120 | 1.50×10¹⁸ | 1.0875 | −0.0533 | −0.0887 | 1.2811 | 0.1877 | 1.7881 |
| −0.100 | 3.25×10¹⁸ | 2.3475 | −0.1141 | −0.1902 | 2.7645 | 0.4058 | 3.8585 |
| −0.080 | 6.99×10¹⁸ | 5.0432 | −0.2409 | −0.4024 | 5.9344 | 0.8743 | 8.2833 |
| −0.060 | 1.49×10¹⁹ | 10.7274 | −0.4932 | −0.8275 | 12.6027 | 1.8718 | 17.5922 |
| −0.040 | 3.14×10¹⁹ | 22.3724 | −0.9440 | −1.5987 | 26.1925 | 3.9591 | 36.5694 |
| −0.020 | 6.43×10¹⁹ | 44.9986 | −1.5509 | −2.6784 | 52.3005 | 8.2096 | 73.0623 |

Between those rows, the 1.0×10¹⁷ electrons per cm³ of a net doping of 10¹⁷ have this σ/τ, in the same unit:

```
    0.072426    -0.003571    -0.005943
   -0.003571     0.085344     0.012488
   -0.005943     0.012488     0.119117
```

Dividing by ne²/mₑ = 0.2818, also in that unit, gives 1/m in 1/mₑ:

```
    0.25702    -0.01267    -0.02109
   -0.01267     0.30286     0.04432
   -0.02109     0.04432     0.42271
```

Its principal masses are 2.3 along (−0.13, 0.31, 0.94), 3.5 along [−1 2 −1] and 4.0 along (0.98, 0.18, 0.07). The conductivity mass of grains side by side is their harmonic mean, 3.05 mₑ. The Fermi level lies 0.190 eV from the edge, inside the gap, where one parabolic band of free electrons would hold 1.61×10¹⁶ per cm³. The density-of-states mass is therefore (1.00×10¹⁷/1.61×10¹⁶)^(2/3) = 3.39 mₑ.

With four different tenths of the k-points left out of the fit, though never the two at the edges, the conductivity mass is 3.073, 3.018, 2.806 and 3.098. Its largest change, 0.25 mₑ, is taken as the error from the sampling. BoltzTraP2's four fits and sums, for both carriers, took 35 s on 4 CPUs (Intel Xeon).

Hotter carriers reach further from the edge, where a band is no longer a parabola and other valleys begin:

| Carriers | T (K) | Lightest | Middle | Heaviest | Conductivity mass | Density-of-states mass |
| --- | --- | --- | --- | --- | --- | --- |
| holes | 300 | 7.62 | 8.48 | over 30 | 11.3 | 6.65 |
| holes | 600 | 12.9 | 18.7 | over 30 | 21.2 | 6.41 |
| holes | 900 | 17.9 | over 30 | over 30 | over 30 | 5.84 |
| electrons | 300 | 2.27 | 3.46 | 3.95 | 3.05 | 3.39 |
| electrons | 600 | 3.10 | 5.10 | 6.47 | 4.46 | 3.69 |
| electrons | 900 | 3.79 | 6.27 | 9.84 | 5.72 | 3.65 |

### The undoped crystal

A band holds carriers as N = 2(m kT/2πħ²)^(3/2) levels at its edge would, with m the density-of-states mass above. Heat then excites nᵢ = √(N_c N_v) exp(−E_g/2kT) of each kind. The gap is 2.686 + 1.373 = 4.059 eV, with the correction from the dielectric-dependent hybrid of r²SCAN, and is kept at its value for atoms at rest. Hybrids differ in how much exact exchange they mix in, and so in the gap. In the calculation of this polymorph's optics, HSE06 widens it by 3.314 − 2.675 = 0.639 eV. That would multiply nᵢ at 300 K by exp((1.373 − 0.639) eV/2kT), which is about 1.5×10⁶, and shows how uncertain nᵢ is.

| T (K) | N_c (per cm³) | N_v (per cm³) | E_g/2kT | nᵢ (per cm³) | Fermi level above the valence top (eV) |
| --- | --- | --- | --- | --- | --- |
| 300 | 1.56×10²⁰ | 4.30×10²⁰ | 78.51 | 2.07×10⁻¹⁴ | 2.043 |
| 600 | 5.03×10²⁰ | 1.15×10²¹ | 39.26 | 6800 | 2.051 |
| 900 | 9.09×10²⁰ | 1.84×10²¹ | 26.17 | 5.57×10⁹ | 2.057 |

### Limits

A mass's error bar is its largest change when a tenth of the k-points is left out of the fit. That covers the sampling alone, and not the functional or the model. Spin–orbit coupling is left out of S6, though heavy elements make up much of a band edge in the run that relaxed the cell, so that side's mass is uncertain. No Boltzmann mobility is given for holes. The holes' conductivity mass is over 3 electron masses, so they would go only about an atomic spacing between collisions, and band transport doesn't describe them. No Boltzmann mobility is given for electrons. The electrons' conductivity mass is over 3 electron masses, so they would go only about an atomic spacing between collisions, and band transport doesn't describe them. Whether the crystal can be doped is a question for its defects.

## Thermoelectric transport in BaSrHgPbO4 (S6)

The bands are VASP's, in r²SCAN, with a Hubbard U where the polymorph has one.

The values are those of state S6, which stands for the polymorph. The bands, and any rates of scattering, are those of the calculation of the carriers.

### From the bands alone

The Seebeck coefficient S is the mean entropy that a carrier takes with it, over its charge. It depends on how the time between collisions changes with energy, and not on its size, so with few carriers, all of one kind, the bands nearly settle it. Rigid bands are filled to each doping. Two simple models show how much it hangs on the scattering: one time for all carriers, and a rate in proportion to the density of states, as sound waves give. σ/τ is the conductivity for each second of that one time. A mean S is tr(σS)/tr σ, in which each direction counts by its conductivity, so off-diagonal terms can put it outside the three entries shown. The second model's rate can turn the sign of S, which is that model's doing and no prediction. Where heat excites about as many carriers as the doping gives, electrons and holes cancel in S, which then hangs on the gap and on the ratio of their times.

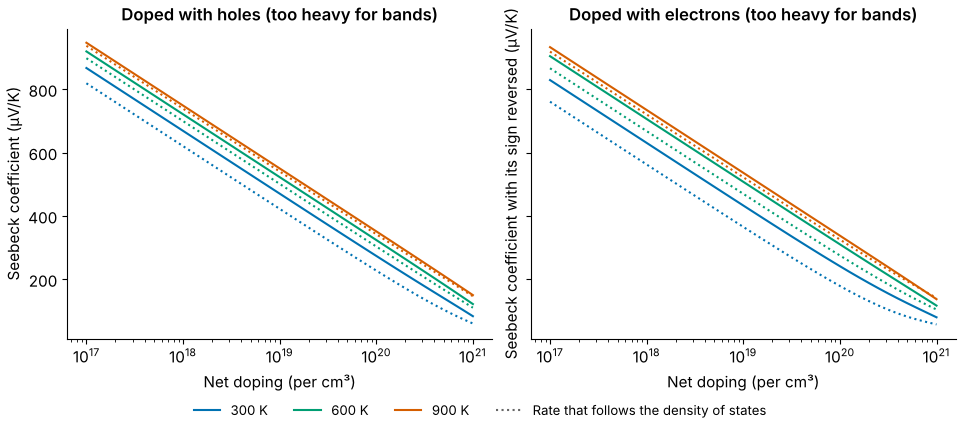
The Seebeck coefficient of BaSrHgPbO4 (S6) from its bands alone, for grains side by side. Solid lines give every carrier the same time between collisions, and dotted ones a rate of scattering in proportion to the density of states. Where the carriers are too heavy for bands, the values are only formal.

With holes, which are too heavy for band transport, so that these are formal values, BoltzTraP2's sums give the following, with S in μV/K:

| T (K) | Net doping per cm³ | Fermi level into the band (eV) | S xx | S yy | S zz | Mean S | Mean S in the second model | σ/τ (S/(m s)) |
| --- | --- | --- | --- | --- | --- | --- | --- | --- |
| 300 | 10¹⁷ | −0.216 | +855 | +844 | +910 | +867 | +819 | 2.50×10¹⁴ |
| 300 | 3×10¹⁷ | −0.188 | +760 | +749 | +816 | +773 | +724 | 7.49×10¹⁴ |
| 300 | 10¹⁸ | −0.157 | +656 | +645 | +712 | +669 | +621 | 2.50×10¹⁵ |
| 300 | 3×10¹⁸ | −0.128 | +562 | +551 | +617 | +574 | +526 | 7.48×10¹⁵ |
| 300 | 10¹⁹ | −0.097 | +458 | +447 | +514 | +471 | +422 | 2.48×10¹⁶ |
| 300 | 3×10¹⁹ | −0.068 | +363 | +353 | +419 | +376 | +329 | 7.36×10¹⁶ |
| 300 | 10²⁰ | −0.036 | +260 | +253 | +316 | +274 | +227 | 2.36×10¹⁷ |
| 300 | 3×10²⁰ | −0.004 | +165 | +166 | +223 | +182 | +140 | 6.37×10¹⁷ |
| 300 | 10²¹ | +0.040 | +56 | +82 | +120 | +83 | +60 | 1.57×10¹⁸ |
| 600 | 10¹⁷ | −0.484 | +899 | +926 | +946 | +920 | +898 | 1.33×10¹⁴ |
| 600 | 3×10¹⁷ | −0.427 | +804 | +831 | +851 | +825 | +803 | 3.98×10¹⁴ |
| 600 | 10¹⁸ | −0.364 | +701 | +727 | +748 | +721 | +700 | 1.33×10¹⁵ |
| 600 | 3×10¹⁸ | −0.308 | +606 | +633 | +653 | +626 | +605 | 3.98×10¹⁵ |
| 600 | 10¹⁹ | −0.245 | +502 | +529 | +549 | +523 | +501 | 1.32×10¹⁶ |
| 600 | 3×10¹⁹ | −0.188 | +407 | +434 | +454 | +428 | +407 | 3.95×10¹⁶ |
| 600 | 10²⁰ | −0.125 | +303 | +331 | +350 | +324 | +303 | 1.29×10¹⁷ |
| 600 | 3×10²⁰ | −0.064 | +206 | +238 | +254 | +229 | +210 | 3.66×10¹⁷ |
| 600 | 10²¹ | +0.010 | +95 | +140 | +144 | +122 | +110 | 1.01×10¹⁸ |
| 900 | 10¹⁷ | −0.762 | +928 | +983 | +962 | +947 | +937 | 9.13×10¹³ |
| 900 | 3×10¹⁷ | −0.676 | +834 | +888 | +868 | +852 | +843 | 2.74×10¹⁴ |
| 900 | 10¹⁸ | −0.583 | +730 | +784 | +764 | +749 | +739 | 9.12×10¹⁴ |
| 900 | 3×10¹⁸ | −0.498 | +635 | +690 | +669 | +654 | +644 | 2.74×10¹⁵ |
| 900 | 10¹⁹ | −0.404 | +532 | +586 | +565 | +550 | +541 | 9.11×10¹⁵ |
| 900 | 3×10¹⁹ | −0.319 | +437 | +492 | +471 | +455 | +446 | 2.72×10¹⁶ |
| 900 | 10²⁰ | −0.224 | +333 | +389 | +366 | +351 | +342 | 8.94×10¹⁶ |
| 900 | 3×10²⁰ | −0.135 | +237 | +296 | +270 | +256 | +248 | 2.57×10¹⁷ |
| 900 | 10²¹ | −0.028 | +130 | +200 | +161 | +150 | +146 | 7.41×10¹⁷ |

With four different tenths of the k-points left out of the fit, the mean S at 300 K and 10¹⁹ holes per cm³ is +469.9, +472.3, +471.9 and +470.1.

With electrons, which are too heavy for band transport, so that these are formal values, BoltzTraP2's sums give the following, with S in μV/K:

| T (K) | Net doping per cm³ | Fermi level into the band (eV) | S xx | S yy | S zz | Mean S | Mean S in the second model | σ/τ (S/(m s)) |
| --- | --- | --- | --- | --- | --- | --- | --- | --- |
| 300 | 10¹⁷ | −0.190 | −846 | −819 | −826 | −829 | −761 | 9.23×10¹⁴ |
| 300 | 3×10¹⁷ | −0.162 | −751 | −725 | −731 | −734 | −666 | 2.77×10¹⁵ |
| 300 | 10¹⁸ | −0.131 | −647 | −621 | −628 | −631 | −563 | 9.22×10¹⁵ |
| 300 | 3×10¹⁸ | −0.102 | −553 | −526 | −533 | −536 | −468 | 2.76×10¹⁶ |
| 300 | 10¹⁹ | −0.071 | −450 | −423 | −430 | −433 | −365 | 9.16×10¹⁶ |
| 300 | 3×10¹⁹ | −0.041 | −357 | −329 | −336 | −340 | −273 | 2.71×10¹⁷ |
| 300 | 10²⁰ | −0.007 | −259 | −229 | −237 | −241 | −179 | 8.62×10¹⁷ |
| 300 | 3×10²⁰ | +0.030 | −177 | −140 | −152 | −159 | −107 | 2.32×10¹⁸ |
| 300 | 10²¹ | +0.088 | −94 | −46 | −69 | −80 | −57 | 6.13×10¹⁸ |
| 600 | 10¹⁷ | −0.441 | −922 | −880 | −896 | −905 | −866 | 6.32×10¹⁴ |
| 600 | 3×10¹⁷ | −0.384 | −828 | −785 | −801 | −810 | −772 | 1.90×10¹⁵ |
| 600 | 10¹⁸ | −0.322 | −724 | −681 | −697 | −706 | −668 | 6.32×10¹⁵ |
| 600 | 3×10¹⁸ | −0.265 | −629 | −587 | −603 | −612 | −573 | 1.90×10¹⁶ |
| 600 | 10¹⁹ | −0.202 | −525 | −483 | −499 | −508 | −470 | 6.31×10¹⁶ |
| 600 | 3×10¹⁹ | −0.145 | −431 | −388 | −404 | −413 | −376 | 1.88×10¹⁷ |
| 600 | 10²⁰ | −0.080 | −328 | −284 | −301 | −310 | −275 | 6.15×10¹⁷ |
| 600 | 3×10²⁰ | −0.017 | −235 | −190 | −208 | −218 | −188 | 1.75×10¹⁸ |
| 600 | 10²¹ | +0.068 | −134 | −85 | −106 | −117 | −104 | 4.98×10¹⁸ |
| 900 | 10¹⁷ | −0.707 | −951 | −909 | −922 | −933 | −919 | 4.93×10¹⁴ |
| 900 | 3×10¹⁷ | −0.622 | −857 | −814 | −828 | −838 | −824 | 1.48×10¹⁵ |
| 900 | 10¹⁸ | −0.528 | −753 | −711 | −724 | −735 | −721 | 4.93×10¹⁵ |
| 900 | 3×10¹⁸ | −0.443 | −658 | −616 | −629 | −640 | −626 | 1.48×10¹⁶ |
| 900 | 10¹⁹ | −0.349 | −554 | −512 | −525 | −536 | −522 | 4.92×10¹⁶ |
| 900 | 3×10¹⁹ | −0.264 | −460 | −417 | −431 | −442 | −428 | 1.47×10¹⁷ |
| 900 | 10²⁰ | −0.168 | −356 | −313 | −327 | −338 | −326 | 4.84×10¹⁷ |
| 900 | 3×10²⁰ | −0.077 | −261 | −218 | −231 | −243 | −234 | 1.40×10¹⁸ |
| 900 | 10²¹ | +0.038 | −157 | −112 | −125 | −137 | −141 | 4.09×10¹⁸ |

With four different tenths of the k-points left out of the fit, the mean S at 300 K and 10¹⁹ electrons per cm³ is −432.4, −429.9, −424.1 and −435.8.

### Limits

The error bar on a Seebeck coefficient from the bands alone is its largest change when a tenth of the k-points is left out of the fit. That covers the sampling alone, and not the functional or the model. Spin–orbit coupling is left out of S6, though heavy elements make up much of a band edge in the run that relaxed the cell, so that side's mass is uncertain. No power factor is given for holes. The holes' conductivity mass is over 3 electron masses, so they would go only about an atomic spacing between collisions, and band transport doesn't describe them. No power factor is given for electrons. The electrons' conductivity mass is over 3 electron masses, so they would go only about an atomic spacing between collisions, and band transport doesn't describe them. The holes are so heavy that they may hop, and the Seebeck coefficient of a band then doesn't apply. The electrons are so heavy that they may hop, and the Seebeck coefficient of a band then doesn't apply. The bands are taken as rigid, and as they are at 0 K. Whether the crystal can be doped so far, or survives these temperatures, isn't decided here.
